# Simulated properties of K6Rb6Tl6Hg7Au7F32, polymorph S73

The nominal charges in K6Rb6Tl6Hg7Au7F32 are K +1, Rb +1, Tl +1, Hg +1, Au +1 and F -1. A structure search gave the polymorphs and their orderings their names. “The learned potential” is the interatomic potential of that search. These logs supplement a report on the compound, whose other calculations supply the inputs that aren't derived here.

S73, an ordered state, as relaxed in r²SCAN+rVV10 with no U, in fractional coordinates:
P1; a 6.885, b 11.253, c 17.054, α 71.4, β 79.8, γ 84.1
K 0.424 0.162 0.942
K 0.032 0.866 0.477
K 0.548 0.702 0.402
K 0.352 0.821 0.049
K 0.334 0.922 0.820
K 0.553 0.986 0.555
Rb 0.334 0.508 0.871
Rb 0.523 0.357 0.639
Rb 0.874 0.733 0.741
Rb 0.910 0.763 0.969
Rb 0.066 0.511 0.548
Rb 0.911 0.375 0.806
Tl 0.440 0.674 0.653
Tl 0.755 0.060 0.797
Tl 0.136 0.684 0.275
Tl 0.837 0.401 0.020
Tl 0.753 0.339 0.434
Tl 0.004 0.086 0.594
Hg 0.730 0.927 0.167
Hg 0.927 0.086 0.026
Hg 0.294 0.292 0.392
Hg 0.237 0.060 0.190
Hg 0.331 0.496 0.086
Hg 0.764 0.582 0.188
Hg 0.580 0.064 0.325
Au 0.018 0.145 0.307
Au 0.398 0.501 0.252
Au 0.691 0.319 0.280
Au 0.388 0.264 0.217
Au 0.027 0.421 0.288
Au 0.057 0.324 0.144
Au 0.773 0.167 0.160
F 0.421 0.387 0.472
F 0.296 0.655 0.971
F 0.988 0.917 0.799
F 0.473 0.166 0.788
F 0.122 0.880 0.187
F 0.922 0.549 0.902
F 0.675 0.196 0.556
F 0.660 0.779 0.117
F 0.144 0.712 0.399
F 0.645 0.573 0.051
F 0.459 0.908 0.275
F 0.405 0.607 0.554
F 0.898 0.097 0.440
F 0.040 0.300 0.499
F 0.899 0.220 0.703
F 0.804 0.139 0.893
F 0.057 0.660 0.125
F 0.331 0.079 0.443
F 0.140 0.986 0.955
F 0.609 0.359 0.960
F 0.724 0.762 0.595
F 0.238 0.832 0.605
F 0.082 0.277 0.949
F 0.189 0.550 0.717
F 0.812 0.734 0.272
F 0.599 0.925 0.907
F 0.431 0.022 0.086
F 0.437 0.738 0.759
F 0.628 0.516 0.719
F 0.761 0.502 0.476
F 0.669 0.979 0.707
F 0.679 0.904 0.418
K has 5 to 7 F at 2.46–2.90 Å; Rb has 5 to 8 F at 2.64–3.27 Å (uncounted ones from 3.31); Tl has 3 to 6 F at 2.12–2.82 Å (uncounted ones from 2.78); Hg has 3 or 4 F at 2.13–2.65 Å; Au has 0 or 1 F at 2.18 Å.
By those neighbours, the K polyhedra share corners, edges and faces with one another and form chains; the Rb polyhedra share corners, edges and faces with one another and form chains; the Tl polyhedra share edges with one another and form isolated groups; the Hg polyhedra share corners and edges with one another and form isolated groups and chains; no two Au share an anion. All the bonds between cations and anions together form isolated groups and a three-dimensional network.

A calculation below may use another cell or other axes, or relax the structure again.

## Charges and bonding of K6Rb6Tl6Hg7Au7F32 in polymorph S73

It is one ordered structure, in space group P1.

Bader's analysis divides space at the surfaces across which the electron density has no gradient, so that each nucleus has a basin. The basins were found in the density of all electrons, rebuilt from the projector-augmented waves, with the weights of Yu and Trinkle in critic2. The smooth valence density was then added up in them, since a grid can't resolve the cusps at the nuclei.

The cell has 64 atoms, and these vectors in Å, which fix the axes x, y and z and all fractional coordinates: a₁ = (6.8849, 0.0083, 0.0486); a₂ = (1.1375, 11.1949, 0.0112); a₃ = (2.9157, 5.1556, 15.9927). The density is that of r²SCAN+rVV10 in VASP at 600 eV, on a 5×3×2 mesh of k-points, and is tabulated on a grid of 100×162×250 points.

```
       N       E                     dE             d eps       ncg     rms          rms(c)
DAV:   1    -0.136342238340E+04   -0.13634E+04   -0.18595E+01 20720   0.244E+01    0.133E+01
DAV:   2    -0.136229188586E+04    0.11305E+01   -0.48845E+00 20280   0.144E+01    0.150E+01
DAV:   3    -0.136235332856E+04   -0.61443E-01   -0.10521E+00 24200   0.373E+00    0.123E+01
DAV:   4    -0.136234910920E+04    0.42194E-02   -0.36456E-01 24560   0.404E+00    0.303E+00
DAV:   5    -0.136230910276E+04    0.40006E-01   -0.14615E-01 24296   0.259E+00    0.220E+00
DAV:   6    -0.136231793983E+04   -0.88371E-02   -0.10163E-01 25440   0.116E+00    0.141E+00
DAV:   7    -0.136231339448E+04    0.45454E-02   -0.13189E-02 24096   0.744E-01    0.124E+00
DAV:   8    -0.136231273189E+04    0.66259E-03   -0.90170E-03 25336   0.424E-01    0.464E-01
DAV:   9    -0.136231288475E+04   -0.15286E-03   -0.22275E-03 25296   0.204E-01    0.366E-01
DAV:  10    -0.136231293910E+04   -0.54354E-04   -0.45489E-04 22248   0.695E-02    0.479E-01
DAV:  11    -0.136231291405E+04    0.25055E-04   -0.18151E-04 16376   0.836E-02    0.544E-01
DAV:  12    -0.136231288418E+04    0.29861E-04   -0.19164E-04 18280   0.651E-02    0.567E-01
DAV:  13    -0.136231287516E+04    0.90214E-05   -0.74491E-05 12328   0.494E-02
   1 F= -.13623129E+04 E0= -.13623031E+04  d E =-.194548E-01
```

This is critic2's table, with the atoms in order of atomic number. Volumes are in bohr³, each of 0.14818 Å³. The last column has the valence electrons in each basin, and the columns cp, ncp and mult, which label the sites, aren't used. Nor are Pop and Lap, the sums of the whole density and its Laplacian, which the cusps spoil.

```
* Integrated atomic properties
# Integrable properties 1 to 4
# Id   cp   ncp   Name  Z   mult     Volume            Pop             Lap          electrons
  1    1    1      F    9   --   1.10384046E+02  9.77813810E+00 -2.34172661E+00  7.74121828E+00
  2    2    2      F    9   --   1.19999533E+02  9.74230654E+00 -2.55492320E-01  7.76065406E+00
  3    3    3      F    9   --   1.14152973E+02  9.73050167E+00 -2.68774446E-02  7.75295321E+00
  4    4    4      F    9   --   1.41291610E+02  9.82580047E+00 -5.06367707E-01  7.75883760E+00
  5    5    5      F    9   --   9.71441001E+01  9.68575750E+00  3.48611547E+00  7.72452510E+00
  6    6    6      F    9   --   1.19575641E+02  9.75128237E+00 -2.20250764E+00  7.77132544E+00
  7    7    7      F    9   --   1.02476461E+02  9.70094950E+00 -4.85784554E-01  7.74919024E+00
  8    8    8      F    9   --   9.65726436E+01  9.73389759E+00  3.69841655E+00  7.72618092E+00
  9    9    9      F    9   --   1.27255017E+02  9.73146908E+00  2.82738822E+00  7.78305474E+00
  10   10   10     F    9   --   9.87116806E+01  9.71499093E+00  2.05219735E+00  7.74405170E+00
  11   11   11     F    9   --   1.02870489E+02  9.87959045E+00 -1.56650534E+00  7.73355852E+00
  12   12   12     F    9   --   1.06061681E+02  9.65907229E+00  4.46799813E+00  7.73845204E+00
  13   13   13     F    9   --   9.10180575E+01  9.82303091E+00  4.50584720E-01  7.73553536E+00
  14   14   14     F    9   --   9.44772930E+01  9.74782348E+00 -3.25316839E-01  7.74512952E+00
  15   15   15     F    9   --   1.36547453E+02  9.72896026E+00 -4.96320080E-01  7.75202732E+00
  16   16   16     F    9   --   1.02253276E+02  9.67344583E+00 -1.41789771E-01  7.73885574E+00
  17   17   17     F    9   --   9.36490175E+01  9.79180617E+00 -1.68908124E+00  7.75148427E+00
  18   18   18     F    9   --   1.03648047E+02  9.74626093E+00  5.28861614E-01  7.74213229E+00
  19   19   19     F    9   --   1.13087189E+02  9.74874087E+00 -1.32892396E+00  7.75861858E+00
  20   20   20     F    9   --   1.17878615E+02  9.92858879E+00  2.94144039E+00  7.77145446E+00
  21   21   21     F    9   --   1.21500150E+02  9.70435214E+00 -4.80458008E-01  7.76665264E+00
  22   22   22     F    9   --   1.22230396E+02  9.84639073E+00 -3.30157519E-04  7.76323939E+00
  23   23   23     F    9   --   1.07819971E+02  9.80918806E+00 -3.64229375E-01  7.78276066E+00
  24   24   24     F    9   --   1.20614649E+02  9.88373107E+00 -2.97487426E-01  7.78948723E+00
  25   25   25     F    9   --   9.99387653E+01  9.91215861E+00 -6.78363968E-01  7.73352745E+00
  26   26   26     F    9   --   1.14207370E+02  9.81785939E+00 -3.18975852E-01  7.76075827E+00
  27   27   27     F    9   --   1.01356091E+02  9.71375214E+00 -1.61197373E+00  7.74380814E+00
  28   28   28     F    9   --   1.21417912E+02  9.70175285E+00  6.51989627E-01  7.74951613E+00
  29   29   29     F    9   --   1.21817528E+02  9.73401224E+00 -2.96426783E-01  7.77811721E+00
  30   30   30     F    9   --   1.14054774E+02  9.78083054E+00  1.70454624E+00  7.76448782E+00
  31   31   31     F    9   --   1.11280479E+02  9.72783029E+00  1.40150433E+00  7.75906670E+00
  32   32   32     F    9   --   1.18292573E+02  9.68638342E+00  3.77667784E-01  7.72565131E+00
  33   33   33     K    19  --   1.29554309E+02  1.74387793E+01  3.60221684E-01  8.11626858E+00
  34   34   34     K    19  --   1.41844538E+02  1.76094769E+01 -5.77190835E-01  8.10835131E+00
  35   35   35     K    19  --   1.37404299E+02  1.75657807E+01  1.74883485E+00  8.10512790E+00
  36   36   36     K    19  --   1.23095091E+02  1.86117511E+01  1.10708345E+00  8.11512078E+00
  37   37   37     K    19  --   1.40298751E+02  1.76241462E+01 -1.43465731E-03  8.10757988E+00
  38   38   38     K    19  --   1.33078716E+02  1.77201534E+01 -1.15601375E+00  8.11503066E+00
  39   39   39     Rb   37  --   1.77261956E+02  3.46620588E+01 -5.19071653E-03  8.10550564E+00
  40   40   40     Rb   37  --   1.88618798E+02  3.47640778E+01 -2.28872151E+00  8.09510932E+00
  41   41   41     Rb   37  --   1.84108414E+02  3.46095539E+01 -4.14900216E-01  8.09252238E+00
  42   42   42     Rb   37  --   1.69961507E+02  3.50465514E+01  5.56994076E+00  8.09938913E+00
  43   43   43     Rb   37  --   1.93948544E+02  3.47876485E+01  1.19267254E+00  8.08999685E+00
  44   44   44     Rb   37  --   1.82527648E+02  3.49135989E+01  1.47126866E+00  8.09880562E+00
  45   45   45     Au   79  --   1.52078281E+02  7.51471347E+01  2.24550514E+00  1.88140120E+01
  46   46   46     Au   79  --   1.59943226E+02  8.41626174E+01 -1.74378596E+00  1.90779832E+01
  47   47   47     Au   79  --   1.30617219E+02  7.95734271E+01  5.80903101E+00  1.90612064E+01
  48   48   48     Au   79  --   1.36534410E+02  7.84870162E+01 -4.49524946E+00  1.90361084E+01
  49   49   49     Au   79  --   1.40595110E+02  8.23553621E+01  2.38214116E+00  1.90483077E+01
  50   50   50     Au   79  --   1.50498063E+02  7.49272653E+01 -1.78010317E+00  1.90685558E+01
  51   51   51     Au   79  --   1.47299242E+02  8.39560590E+01  6.84956273E+00  1.90533762E+01
  52   52   52     Hg   80  --   1.35974825E+02  9.39323696E+01 -1.18810057E+01  1.91187257E+01
  53   53   53     Hg   80  --   1.55491467E+02  7.58764966E+01 -4.33199039E+00  1.92467811E+01
  54   54   54     Hg   80  --   1.32015903E+02  7.59774955E+01 -2.18642378E-01  1.92222545E+01
  55   55   55     Hg   80  --   1.41563631E+02  7.35867464E+01  1.23771673E+00  1.92390762E+01
  56   56   56     Hg   80  --   1.48767585E+02  7.41792028E+01  6.92154878E+00  1.93228528E+01
  57   57   57     Hg   80  --   1.37877684E+02  7.65977283E+01 -2.40205379E+00  1.93006539E+01
  58   58   58     Hg   80  --   1.35514768E+02  7.56474498E+01  1.77717707E+00  1.92283036E+01
  59   59   59     Tl   81  --   1.03129335E+02  7.81025315E+01 -2.27779000E+00  1.31264173E+01
  60   60   60     Tl   81  --   1.03037813E+02  7.42070458E+01 -4.75357303E-01  1.31321339E+01
  61   61   61     Tl   81  --   1.54584999E+02  7.46355489E+01 -4.24265329E+00  1.38587869E+01
  62   62   62     Tl   81  --   1.34181973E+02  8.39272871E+01 -4.00750893E-01  1.38241963E+01
  63   63   63     Tl   81  --   1.25789414E+02  7.49514685E+01 -9.33599329E+00  1.37293752E+01
  64   64   64     Tl   81  --   2.15071302E+02  7.49966988E+01  1.82351090E-01  1.41457665E+01
------------------------------------------------------------------------------------------------
  Sum                            8.30585430E+03  2.19302118E+03  1.19376176E-11  6.94999994E+02
```

critic2 took 13.8 s, reading the grids included, with 16 threads (AMD EPYC).

The basins hold 695.000 of the cell's 695 valence electrons, and fill 1230.80 of its 1230.80 Å³. An atom's charge is the valence count that the calculation gives it, less the electrons N in its basin. Its radius is that of a sphere of the basin's volume.

| Site | Atoms | Fractional position | Valence | N | Charge (e) | Volume (Å³) | Radius (Å) |
| --- | --- | --- | --- | --- | --- | --- | --- |
| K1 | 1 | 0.424 0.162 0.942 | 9 | 8.116 | +0.884 | 19.20 | 1.66 |
| K2 | 1 | 0.032 0.866 0.477 | 9 | 8.108 | +0.892 | 21.02 | 1.71 |
| K3 | 1 | 0.548 0.702 0.402 | 9 | 8.105 | +0.895 | 20.36 | 1.69 |
| K4 | 1 | 0.352 0.821 0.049 | 9 | 8.115 | +0.885 | 18.24 | 1.63 |
| K5 | 1 | 0.334 0.922 0.820 | 9 | 8.108 | +0.892 | 20.79 | 1.71 |
| K6 | 1 | 0.553 0.986 0.555 | 9 | 8.115 | +0.885 | 19.72 | 1.68 |
| Rb1 | 1 | 0.334 0.508 0.871 | 9 | 8.105 | +0.895 | 26.27 | 1.84 |
| Rb2 | 1 | 0.523 0.357 0.639 | 9 | 8.095 | +0.905 | 27.95 | 1.88 |
| Rb3 | 1 | 0.874 0.733 0.741 | 9 | 8.092 | +0.908 | 27.28 | 1.87 |
| Rb4 | 1 | 0.910 0.763 0.969 | 9 | 8.099 | +0.901 | 25.19 | 1.82 |
| Rb5 | 1 | 0.066 0.511 0.548 | 9 | 8.090 | +0.910 | 28.74 | 1.90 |
| Rb6 | 1 | 0.911 0.375 0.806 | 9 | 8.099 | +0.901 | 27.05 | 1.86 |
| Tl1 | 1 | 0.440 0.674 0.653 | 15 | 13.126 | +1.874 | 15.28 | 1.54 |
| Tl2 | 1 | 0.755 0.060 0.797 | 15 | 13.132 | +1.868 | 15.27 | 1.54 |
| Tl3 | 1 | 0.136 0.684 0.275 | 15 | 13.859 | +1.141 | 22.91 | 1.76 |
| Tl4 | 1 | 0.837 0.401 0.020 | 15 | 13.824 | +1.176 | 19.88 | 1.68 |
| Tl5 | 1 | 0.753 0.339 0.434 | 15 | 13.729 | +1.271 | 18.64 | 1.64 |
| Tl6 | 1 | 0.004 0.086 0.594 | 15 | 14.146 | +0.854 | 31.87 | 1.97 |
| Hg1 | 1 | 0.730 0.927 0.167 | 20 | 19.119 | +0.881 | 20.15 | 1.69 |
| Hg2 | 1 | 0.927 0.086 0.026 | 20 | 19.247 | +0.753 | 23.04 | 1.77 |
| Hg3 | 1 | 0.294 0.292 0.392 | 20 | 19.222 | +0.778 | 19.56 | 1.67 |
| Hg4 | 1 | 0.237 0.060 0.190 | 20 | 19.239 | +0.761 | 20.98 | 1.71 |
| Hg5 | 1 | 0.331 0.496 0.086 | 20 | 19.323 | +0.677 | 22.05 | 1.74 |
| Hg6 | 1 | 0.764 0.582 0.188 | 20 | 19.301 | +0.699 | 20.43 | 1.70 |
| Hg7 | 1 | 0.580 0.064 0.325 | 20 | 19.228 | +0.772 | 20.08 | 1.69 |
| Au1 | 1 | 0.018 0.145 0.307 | 19 | 18.814 | +0.186 | 22.54 | 1.75 |
| Au2 | 1 | 0.398 0.501 0.252 | 19 | 19.078 | -0.078 | 23.70 | 1.78 |
| Au3 | 1 | 0.691 0.319 0.280 | 19 | 19.061 | -0.061 | 19.36 | 1.67 |
| Au4 | 1 | 0.388 0.264 0.217 | 19 | 19.036 | -0.036 | 20.23 | 1.69 |
| Au5 | 1 | 0.027 0.421 0.288 | 19 | 19.048 | -0.048 | 20.83 | 1.71 |
| Au6 | 1 | 0.057 0.324 0.144 | 19 | 19.069 | -0.069 | 22.30 | 1.75 |
| Au7 | 1 | 0.773 0.167 0.160 | 19 | 19.053 | -0.053 | 21.83 | 1.73 |
| F1 | 1 | 0.421 0.387 0.472 | 7 | 7.741 | -0.741 | 16.36 | 1.57 |
| F2 | 1 | 0.296 0.655 0.971 | 7 | 7.761 | -0.761 | 17.78 | 1.62 |
| F3 | 1 | 0.988 0.917 0.799 | 7 | 7.753 | -0.753 | 16.92 | 1.59 |
| F4 | 1 | 0.473 0.166 0.788 | 7 | 7.759 | -0.759 | 20.94 | 1.71 |
| F5 | 1 | 0.122 0.880 0.187 | 7 | 7.724 | -0.724 | 14.40 | 1.51 |
| F6 | 1 | 0.922 0.549 0.902 | 7 | 7.771 | -0.771 | 17.72 | 1.62 |
| F7 | 1 | 0.675 0.196 0.556 | 7 | 7.749 | -0.749 | 15.19 | 1.54 |
| F8 | 1 | 0.660 0.779 0.117 | 7 | 7.726 | -0.726 | 14.31 | 1.51 |
| F9 | 1 | 0.144 0.712 0.399 | 7 | 7.783 | -0.783 | 18.86 | 1.65 |
| F10 | 1 | 0.645 0.573 0.051 | 7 | 7.744 | -0.744 | 14.63 | 1.52 |
| F11 | 1 | 0.459 0.908 0.275 | 7 | 7.734 | -0.734 | 15.24 | 1.54 |
| F12 | 1 | 0.405 0.607 0.554 | 7 | 7.739 | -0.739 | 15.72 | 1.55 |
| F13 | 1 | 0.898 0.097 0.440 | 7 | 7.736 | -0.736 | 13.49 | 1.48 |
| F14 | 1 | 0.040 0.300 0.499 | 7 | 7.745 | -0.745 | 14.00 | 1.50 |
| F15 | 1 | 0.899 0.220 0.703 | 7 | 7.752 | -0.752 | 20.23 | 1.69 |
| F16 | 1 | 0.804 0.139 0.893 | 7 | 7.739 | -0.739 | 15.15 | 1.54 |
| F17 | 1 | 0.057 0.660 0.125 | 7 | 7.752 | -0.752 | 13.88 | 1.49 |
| F18 | 1 | 0.331 0.079 0.443 | 7 | 7.742 | -0.742 | 15.36 | 1.54 |
| F19 | 1 | 0.140 0.986 0.955 | 7 | 7.759 | -0.759 | 16.76 | 1.59 |
| F20 | 1 | 0.609 0.359 0.960 | 7 | 7.771 | -0.771 | 17.47 | 1.61 |
| F21 | 1 | 0.724 0.762 0.595 | 7 | 7.767 | -0.767 | 18.00 | 1.63 |
| F22 | 1 | 0.238 0.832 0.605 | 7 | 7.763 | -0.763 | 18.11 | 1.63 |
| F23 | 1 | 0.082 0.277 0.949 | 7 | 7.783 | -0.783 | 15.98 | 1.56 |
| F24 | 1 | 0.189 0.550 0.717 | 7 | 7.790 | -0.790 | 17.87 | 1.62 |
| F25 | 1 | 0.812 0.734 0.272 | 7 | 7.734 | -0.734 | 14.81 | 1.52 |
| F26 | 1 | 0.599 0.925 0.907 | 7 | 7.761 | -0.761 | 16.92 | 1.59 |
| F27 | 1 | 0.431 0.022 0.086 | 7 | 7.744 | -0.744 | 15.02 | 1.53 |
| F28 | 1 | 0.437 0.738 0.759 | 7 | 7.750 | -0.750 | 17.99 | 1.63 |
| F29 | 1 | 0.628 0.516 0.719 | 7 | 7.778 | -0.778 | 18.05 | 1.63 |
| F30 | 1 | 0.761 0.502 0.476 | 7 | 7.764 | -0.764 | 16.90 | 1.59 |
| F31 | 1 | 0.669 0.979 0.707 | 7 | 7.759 | -0.759 | 16.49 | 1.58 |
| F32 | 1 | 0.679 0.904 0.418 | 7 | 7.726 | -0.726 | 17.53 | 1.61 |

For an error bar the charges were found again in r²SCAN with lighter settings: 500 eV, a 4×2×2 mesh, a grid of 90×144×216 points and no rVV10.

```
* Integrated atomic properties
# Integrable properties 1 to 4
# Id   cp   ncp   Name  Z   mult     Volume            Pop             Lap          electrons
  1    1    1      F    9   --   1.10433398E+02  9.82764326E+00 -7.70868951E-01  7.74286579E+00
  2    2    2      F    9   --   1.20402042E+02  9.70287855E+00  3.65631557E+00  7.76249679E+00
  3    3    3      F    9   --   1.14051043E+02  9.84596856E+00 -9.76270295E-01  7.75313332E+00
  4    4    4      F    9   --   1.41057569E+02  9.74311798E+00 -1.87690891E-01  7.75843490E+00
  5    5    5      F    9   --   9.71379799E+01  9.71516066E+00 -2.66824576E+00  7.72644606E+00
  6    6    6      F    9   --   1.19385792E+02  1.00189435E+01  1.90427002E+01  7.77168864E+00
  7    7    7      F    9   --   1.02366160E+02  9.84452979E+00  2.01899502E+00  7.74888671E+00
  8    8    8      F    9   --   9.65506176E+01  9.64341394E+00  5.38520478E-01  7.72782098E+00
  9    9    9      F    9   --   1.26996049E+02  9.77802599E+00  6.42038387E-01  7.78345443E+00
  10   10   10     F    9   --   9.86273607E+01  9.75283340E+00 -1.79357438E+00  7.74591955E+00
  11   11   11     F    9   --   1.02895462E+02  9.64956169E+00  6.15266313E-01  7.73583920E+00
  12   12   12     F    9   --   1.05904024E+02  9.63010046E+00  2.93609887E+00  7.73813380E+00
  13   13   13     F    9   --   9.08826394E+01  1.00657305E+01  3.15262812E+00  7.73533214E+00
  14   14   14     F    9   --   9.44817535E+01  9.72241737E+00 -7.43147307E-01  7.74636696E+00
  15   15   15     F    9   --   1.36440113E+02  9.76879085E+00  2.63720009E-01  7.75228878E+00
  16   16   16     F    9   --   1.02115513E+02  9.79506654E+00 -2.64176978E+00  7.73933323E+00
  17   17   17     F    9   --   9.34801351E+01  1.01484790E+01  1.55786121E+00  7.75094399E+00
  18   18   18     F    9   --   1.03626332E+02  9.67538934E+00 -2.73976266E-01  7.74449616E+00
  19   19   19     F    9   --   1.13124994E+02  9.76034921E+00  6.82464826E-01  7.75972753E+00
  20   20   20     F    9   --   1.17986525E+02  9.82764660E+00 -7.72532854E-01  7.77326102E+00
  21   21   21     F    9   --   1.21063066E+02  9.70265228E+00 -2.63907710E-01  7.76666802E+00
  22   22   22     F    9   --   1.22241685E+02  9.67337140E+00 -3.49806068E-01  7.76362841E+00
  23   23   23     F    9   --   1.07761043E+02  9.84160179E+00  3.15166109E+00  7.78410520E+00
  24   24   24     F    9   --   1.20409528E+02  1.01265385E+01 -4.48751381E+00  7.79014269E+00
  25   25   25     F    9   --   1.00078321E+02  9.70531968E+00  8.71667848E-01  7.73491364E+00
  26   26   26     F    9   --   1.13913306E+02  9.90309874E+00 -1.32548984E-02  7.76072396E+00
  27   27   27     F    9   --   1.01265997E+02  9.69238932E+00  2.14020545E-02  7.74452161E+00
  28   28   28     F    9   --   1.21329221E+02  9.72530662E+00  4.11830577E+00  7.74937886E+00
  29   29   29     F    9   --   1.21517816E+02  9.68254564E+00  1.62022841E-01  7.77838602E+00
  30   30   30     F    9   --   1.13829463E+02  9.68863520E+00  2.25881806E+00  7.76428874E+00
  31   31   31     F    9   --   1.11246141E+02  9.85441566E+00 -3.78639329E+00  7.75907502E+00
  32   32   32     F    9   --   1.18442717E+02  9.75420443E+00  3.57777051E-01  7.72765106E+00
  33   33   33     K    19  --   1.29740899E+02  1.74373365E+01  1.99124085E+00  8.11638786E+00
  34   34   34     K    19  --   1.42130558E+02  1.95041219E+01  7.63925297E-01  8.10846231E+00
  35   35   35     K    19  --   1.37735297E+02  1.93157243E+01  1.67467795E+00  8.10578405E+00
  36   36   36     K    19  --   1.23163974E+02  1.74798947E+01  1.08067488E+00  8.11557422E+00
  37   37   37     K    19  --   1.40368706E+02  1.95426757E+01  9.30044270E-01  8.10759253E+00
  38   38   38     K    19  --   1.33145151E+02  1.95307380E+01 -7.25457168E-02  8.11556014E+00
  39   39   39     Rb   37  --   1.77290875E+02  4.33016889E+01 -3.51570923E+00  8.10632314E+00
  40   40   40     Rb   37  --   1.89020716E+02  3.52182652E+01  4.61480602E+00  8.09538467E+00
  41   41   41     Rb   37  --   1.84203999E+02  3.45919226E+01 -1.69505781E+00  8.09308679E+00
  42   42   42     Rb   37  --   1.70143150E+02  3.69324679E+01 -2.04747196E+00  8.10054361E+00
  43   43   43     Rb   37  --   1.94133874E+02  3.47848282E+01  1.81728066E+00  8.09013052E+00
  44   44   44     Rb   37  --   1.82714688E+02  7.30292409E+01 -2.03619847E+01  8.09922575E+00
  45   45   45     Au   79  --   1.51961772E+02  7.36792066E+01  2.20219175E+00  1.88129058E+01
  46   46   46     Au   79  --   1.59952048E+02  7.40717791E+01 -3.10123595E+01  1.90784080E+01
  47   47   47     Au   79  --   1.30789495E+02  7.44915837E+01  6.69033284E-01  1.90625937E+01
  48   48   48     Au   79  --   1.36811410E+02  1.09226082E+02  6.58989734E+00  1.90378879E+01
  49   49   49     Au   79  --   1.40693752E+02  7.25914625E+01  1.07342202E+00  1.90492424E+01
  50   50   50     Au   79  --   1.50513331E+02  7.82876047E+01 -3.34708862E+00  1.90686344E+01
  51   51   51     Au   79  --   1.47284240E+02  7.26166759E+01  1.32768814E+00  1.90534880E+01
  52   52   52     Hg   80  --   1.36124604E+02  7.36013056E+01 -2.07611216E+00  1.91167743E+01
  53   53   53     Hg   80  --   1.55156356E+02  7.21726173E+01 -5.44673739E-01  1.92414688E+01
  54   54   54     Hg   80  --   1.31951542E+02  7.54039878E+01  1.70129058E+01  1.92187587E+01
  55   55   55     Hg   80  --   1.41676245E+02  7.52394515E+01  2.81060166E+00  1.92356302E+01
  56   56   56     Hg   80  --   1.48705686E+02  7.29355766E+01  7.15068909E+00  1.93241716E+01
  57   57   57     Hg   80  --   1.37920330E+02  7.30350631E+01  1.71013277E+00  1.92952975E+01
  58   58   58     Hg   80  --   1.35495635E+02  7.46803582E+01  7.28734811E-01  1.92283800E+01
  59   59   59     Tl   81  --   1.03270634E+02  7.89460083E+01 -1.13489120E+01  1.31246585E+01
  60   60   60     Tl   81  --   1.02973998E+02  7.98426283E+01  1.87575324E+00  1.31291672E+01
  61   61   61     Tl   81  --   1.54656993E+02  7.33025206E+01 -3.36828661E+00  1.38581410E+01
  62   62   62     Tl   81  --   1.34088959E+02  7.34944719E+01  2.08238376E+00  1.38226241E+01
  63   63   63     Tl   81  --   1.25548916E+02  7.51003256E+01 -3.14731229E+00  1.37210122E+01
  64   64   64     Tl   81  --   2.15069760E+02  7.29325090E+01 -1.76376085E+00  1.41461746E+01
  65    --   --    ??   --  --   3.72907666E-01  1.74041853E-04 -1.24119865E-01  1.74020115E-04
------------------------------------------------------------------------------------------------
  Sum                            8.30585430E+03  2.20958642E+03 -3.92195998E-12  6.95000002E+02
```

critic2 took 13.6 s, reading the grids included, with 16 threads (AMD EPYC).

The error bar is the size of the change in each element's mean. It covers the settings, but neither the functional nor the choice of how to divide space.

| Element | First run (e) | Lighter settings (e) | ± |
| --- | --- | --- | --- |
| Rb | +0.903 | +0.903 | 0.001 |
| K | +0.889 | +0.888 | 0.000 |
| Tl | +1.364 | +1.366 | 0.002 |
| Hg | +0.760 | +0.763 | 0.003 |
| Au | -0.023 | -0.023 | 0.000 |
| F | -0.753 | -0.754 | 0.001 |

Hirshfeld's rule divides space otherwise. It shares the density at each point among the atoms in proportion to their free, neutral densities, and usually gives smaller charges. Here it was applied to the smooth valence density of the first run.

```
* Integrated atomic properties
# Integrable properties 1 to 4
# Id   cp   ncp   Name  Z   mult     Volume            Pop             Lap          electrons
  1    1    1      F    9   --   7.09330932E+01  9.33184257E+00 -1.82572112E+00  7.29304787E+00
  2    2    2      F    9   --   7.40407879E+01  9.30712746E+00 -1.78218774E+00  7.32521836E+00
  3    3    3      F    9   --   7.07592902E+01  9.27224641E+00 -1.89440643E+00  7.29130955E+00
  4    4    4      F    9   --   7.66515682E+01  9.36933768E+00 -1.86712585E+00  7.29924472E+00
  5    5    5      F    9   --   6.59787690E+01  9.24433493E+00 -1.83449422E+00  7.28054007E+00
  6    6    6      F    9   --   7.32110149E+01  9.29130189E+00 -1.89064410E+00  7.30880539E+00
  7    7    7      F    9   --   6.70843721E+01  9.25250633E+00 -1.87668134E+00  7.29736496E+00
  8    8    8      F    9   --   6.61820596E+01  9.29729231E+00 -1.81696424E+00  7.28899697E+00
  9    9    9      F    9   --   7.65444712E+01  9.28876362E+00 -1.78792268E+00  7.33805019E+00
  10   10   10     F    9   --   6.61309677E+01  9.26401311E+00 -1.86857264E+00  7.29156025E+00
  11   11   11     F    9   --   6.90363685E+01  9.45199924E+00 -1.74860026E+00  7.30564605E+00
  12   12   12     F    9   --   6.87834230E+01  9.20388751E+00 -1.89007084E+00  7.27960851E+00
  13   13   13     F    9   --   6.52024549E+01  9.39565677E+00 -1.77951317E+00  7.30719105E+00
  14   14   14     F    9   --   6.32825209E+01  9.28022164E+00 -1.96430556E+00  7.27488322E+00
  15   15   15     F    9   --   7.60742727E+01  9.26254306E+00 -1.88508997E+00  7.28241090E+00
  16   16   16     F    9   --   6.62241023E+01  9.21220396E+00 -1.91917507E+00  7.27469656E+00
  17   17   17     F    9   --   6.61723401E+01  9.36339757E+00 -1.77943685E+00  7.32252752E+00
  18   18   18     F    9   --   6.95523326E+01  9.31589181E+00 -1.75518318E+00  7.31138964E+00
  19   19   19     F    9   --   7.25733623E+01  9.30480080E+00 -1.81112045E+00  7.31437860E+00
  20   20   20     F    9   --   7.49189014E+01  9.48293699E+00 -1.80171342E+00  7.32306960E+00
  21   21   21     F    9   --   7.31594532E+01  9.23975424E+00 -1.89786913E+00  7.29964379E+00
  22   22   22     F    9   --   7.39612495E+01  9.37898571E+00 -1.89623170E+00  7.29308704E+00
  23   23   23     F    9   --   6.94929108E+01  9.35688997E+00 -1.86018722E+00  7.32941115E+00
  24   24   24     F    9   --   7.29222963E+01  9.41062396E+00 -1.93681500E+00  7.31413364E+00
  25   25   25     F    9   --   6.70176375E+01  9.47413281E+00 -1.82152917E+00  7.29314950E+00
  26   26   26     F    9   --   7.08989126E+01  9.35408974E+00 -1.92024974E+00  7.29427384E+00
  27   27   27     F    9   --   6.91939526E+01  9.29674842E+00 -1.71138324E+00  7.32633132E+00
  28   28   28     F    9   --   7.26315802E+01  9.23824082E+00 -1.90044516E+00  7.28291545E+00
  29   29   29     F    9   --   7.29518384E+01  9.26336048E+00 -1.92834565E+00  7.30490966E+00
  30   30   30     F    9   --   7.29165317E+01  9.34246223E+00 -1.79523627E+00  7.32321593E+00
  31   31   31     F    9   --   7.03868862E+01  9.26033006E+00 -1.90946861E+00  7.28883312E+00
  32   32   32     F    9   --   7.51259881E+01  9.26769345E+00 -1.70318555E+00  7.30661581E+00
  33   33   33     K    19  --   2.06481247E+02  1.80868309E+01  2.63926121E+00  8.75797872E+00
  34   34   34     K    19  --   2.19119559E+02  1.82227316E+01  2.47795117E+00  8.71550436E+00
  35   35   35     K    19  --   2.20359604E+02  1.82268240E+01  2.69403696E+00  8.75987405E+00
  36   36   36     K    19  --   1.89861714E+02  1.92967539E+01  2.83493632E+00  8.79408700E+00
  37   37   37     K    19  --   2.23168275E+02  1.81973294E+01  2.39470999E+00  8.67441095E+00
  38   38   38     K    19  --   2.05296445E+02  1.83475997E+01  2.57967691E+00  8.73396007E+00
  39   39   39     Rb   37  --   2.45479428E+02  3.52343156E+01  2.46243885E+00  8.67429414E+00
  40   40   40     Rb   37  --   2.62246616E+02  3.53155509E+01  2.43699748E+00  8.64174745E+00
  41   41   41     Rb   37  --   2.49262211E+02  3.51499260E+01  2.36212818E+00  8.62908222E+00
  42   42   42     Rb   37  --   2.34861326E+02  3.56610418E+01  2.71195325E+00  8.71157237E+00
  43   43   43     Rb   37  --   2.64069696E+02  3.53382176E+01  2.39924747E+00  8.63801068E+00
  44   44   44     Rb   37  --   2.54764949E+02  3.54695063E+01  2.43684927E+00  8.65155413E+00
  45   45   45     Au   79  --   1.49602900E+02  7.52040828E+01  3.29155831E-01  1.88730007E+01
  46   46   46     Au   79  --   1.46070001E+02  8.40139516E+01 -3.77761149E-01  1.89275147E+01
  47   47   47     Au   79  --   1.26564939E+02  7.94727286E+01 -2.35249466E-01  1.89592268E+01
  48   48   48     Au   79  --   1.32300681E+02  7.84171688E+01 -1.42726023E-01  1.89671664E+01
  49   49   49     Au   79  --   1.33629362E+02  8.22310115E+01 -3.06830351E-01  1.89219974E+01
  50   50   50     Au   79  --   1.39825667E+02  7.48133272E+01 -3.01047862E-01  1.89525168E+01
  51   51   51     Au   79  --   1.41691305E+02  8.38529661E+01 -2.41276803E-01  1.89501941E+01
  52   52   52     Hg   80  --   1.62095584E+02  9.43772624E+01  1.75215231E+00  1.95653014E+01
  53   53   53     Hg   80  --   1.70348111E+02  7.61656743E+01  1.15509988E+00  1.95385536E+01
  54   54   54     Hg   80  --   1.51345645E+02  7.63723444E+01  1.37993826E+00  1.96180079E+01
  55   55   55     Hg   80  --   1.61958419E+02  7.39899093E+01  1.49830973E+00  1.96433148E+01
  56   56   56     Hg   80  --   1.64558039E+02  7.44797186E+01  1.11340334E+00  1.96251534E+01
  57   57   57     Hg   80  --   1.55557216E+02  7.69494920E+01  1.38867273E+00  1.96536881E+01
  58   58   58     Hg   80  --   1.56896111E+02  7.60397601E+01  1.39333127E+00  1.96220971E+01
  59   59   59     Tl   81  --   1.84709417E+02  7.92849289E+01  4.44330827E+00  1.43380629E+01
  60   60   60     Tl   81  --   1.82973494E+02  7.53945163E+01  4.48308682E+00  1.43477759E+01
  61   61   61     Tl   81  --   2.09274668E+02  7.53682073E+01  2.92041010E+00  1.46070349E+01
  62   62   62     Tl   81  --   1.87027103E+02  8.47293718E+01  3.03859784E+00  1.46432123E+01
  63   63   63     Tl   81  --   1.76609096E+02  7.58321766E+01  3.37971137E+00  1.46274704E+01
  64   64   64     Tl   81  --   2.37849766E+02  7.54103400E+01  1.95940242E+00  1.45701683E+01
------------------------------------------------------------------------------------------------
  Sum                            8.30585430E+03  2.19302118E+03  3.71136233E-10  6.94999994E+02
```

critic2 took 32.3 s, reading the grids included, with 16 threads (AMD EPYC).

| Element | Valence | Mean N | Hirshfeld charge (e) | Bader charge (e) |
| --- | --- | --- | --- | --- |
| Rb | 9 | 8.658 | +0.342 | +0.903 |
| K | 9 | 8.739 | +0.261 | +0.889 |
| Tl | 15 | 14.522 | +0.478 | +1.364 |
| Hg | 20 | 19.609 | +0.391 | +0.760 |
| Au | 19 | 18.936 | +0.064 | -0.023 |
| F | 7 | 7.302 | -0.302 | -0.753 |

The nominal charges are oxidation states that were assumed with the composition, and not calculated, so they need not be this structure's. Against them the mean Bader charges are Rb +0.90 for +1 (90%), K +0.89 for +1 (89%), Tl +1.36 for +1 (136%), Hg +0.76 for +1 (76%), Au -0.02 for +1 (the opposite sign) and F -0.75 for -1 (75%).

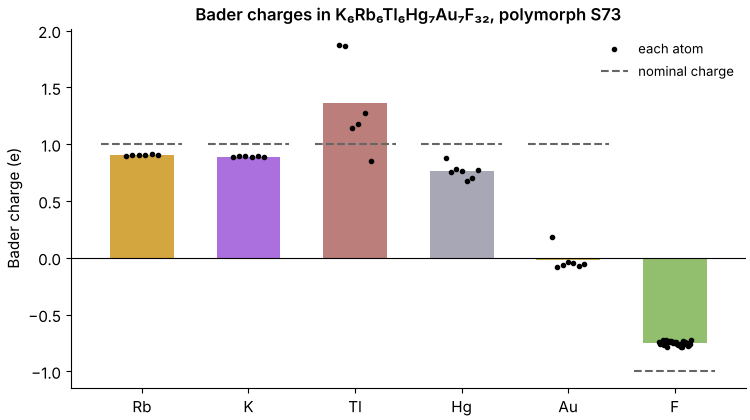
The Bader charge of each atom (dots) and each element's mean (bars), with the assumed nominal charges (dashed).

Neighbours are pairs with no third atom in the sphere that they span, and within 1.2 times either atom's nearest distance, with each distance scaled by the two covalent radii. A contact with under a fifth of the density of the densest one between the same elements is left out, as is one whose line dips twice. Along each pair's straight line the density of all electrons was interpolated, and its least value found. That lies close to the bond critical point of an unbent bond. It is low where closed shells touch, and higher where electrons are shared. Its place divides the distance into two radii.

| Pair | Distance (Å) | In the cell | Least density (e/Å³) | First radius (Å) | Second radius (Å) |
| --- | --- | --- | --- | --- | --- |
| Au1–F13 | 2.182 | 1 | 0.509 | 1.18 | 1.00 |
| Tl1–F12 | 2.118 | 1 | 0.612 | 1.14 | 0.97 |
| Tl2–F3 | 2.147 | 1 | 0.569 | 1.16 | 0.99 |
| Tl1–F28 | 2.148 | 1 | 0.572 | 1.16 | 0.99 |
| Tl2–F4 | 2.176 | 1 | 0.537 | 1.18 | 1.00 |
| Tl1–F22 | 2.178 | 1 | 0.533 | 1.18 | 1.00 |
| Tl2–F15 | 2.182 | 1 | 0.528 | 1.18 | 1.00 |
| Tl5–F30 | 2.184 | 1 | 0.519 | 1.18 | 1.00 |
| Tl2–F26 | 2.187 | 1 | 0.521 | 1.18 | 1.01 |
| Tl4–F20 | 2.189 | 1 | 0.513 | 1.18 | 1.01 |
| Tl2–F16 | 2.197 | 1 | 0.503 | 1.19 | 1.01 |
| Tl2–F31 | 2.199 | 1 | 0.507 | 1.19 | 1.01 |
| Tl4–F6 | 2.200 | 1 | 0.501 | 1.19 | 1.01 |
| Tl5–F7 | 2.202 | 1 | 0.497 | 1.19 | 1.01 |
| Tl1–F29 | 2.205 | 1 | 0.499 | 1.19 | 1.01 |
| Tl1–F21 | 2.207 | 1 | 0.495 | 1.19 | 1.02 |
| Tl1–F24 | 2.232 | 1 | 0.467 | 1.21 | 1.03 |
| Tl3–F9 | 2.238 | 1 | 0.457 | 1.21 | 1.03 |
| Tl3–F5 | 2.239 | 1 | 0.449 | 1.21 | 1.03 |
| Tl3–F25 | 2.251 | 1 | 0.440 | 1.22 | 1.04 |
| Tl5–F1 | 2.320 | 1 | 0.377 | 1.25 | 1.07 |
| Tl5–F14 | 2.375 | 1 | 0.327 | 1.28 | 1.09 |
| Tl4–F10 | 2.382 | 1 | 0.328 | 1.29 | 1.10 |
| Tl6–F14 | 2.448 | 1 | 0.279 | 1.32 | 1.13 |
| Hg7–F32 | 2.129 | 1 | 0.585 | 1.15 | 0.98 |
| Hg4–F27 | 2.163 | 1 | 0.535 | 1.17 | 0.99 |
| Hg2–F19 | 2.188 | 1 | 0.506 | 1.18 | 1.01 |
| Hg5–F2 | 2.221 | 1 | 0.472 | 1.20 | 1.02 |
| Hg1–F8 | 2.222 | 1 | 0.459 | 1.20 | 1.02 |
| Hg6–F17 | 2.234 | 1 | 0.453 | 1.21 | 1.03 |
| Hg4–F5 | 2.271 | 1 | 0.408 | 1.23 | 1.04 |
| Hg6–F8 | 2.271 | 1 | 0.413 | 1.23 | 1.04 |
| Hg3–F18 | 2.272 | 1 | 0.417 | 1.23 | 1.05 |
| Hg3–F14 | 2.310 | 1 | 0.380 | 1.25 | 1.06 |
| Hg3–F1 | 2.312 | 1 | 0.381 | 1.25 | 1.06 |
| Hg1–F11 | 2.353 | 1 | 0.345 | 1.27 | 1.08 |
| Hg1–Hg2 | 2.730 | 1 | 0.379 | 1.36 | 1.36 |
| Tl3–Au2 | 2.674 | 1 | 0.423 | 1.34 | 1.34 |
| Tl4–Au6 | 2.690 | 1 | 0.415 | 1.34 | 1.34 |
| Tl5–Au5 | 2.802 | 1 | 0.335 | 1.40 | 1.40 |
| Tl5–Au3 | 2.814 | 1 | 0.329 | 1.41 | 1.41 |
| Tl4–Au7 | 2.940 | 1 | 0.262 | 1.47 | 1.47 |
| Tl3–Au5 | 3.063 | 1 | 0.206 | 1.53 | 1.53 |
| Hg4–Au1 | 2.646 | 1 | 0.451 | 1.32 | 1.32 |
| Hg5–Au6 | 2.675 | 1 | 0.419 | 1.34 | 1.34 |
| Hg6–Au2 | 2.684 | 1 | 0.419 | 1.37 | 1.32 |
| Hg1–Au7 | 2.704 | 1 | 0.401 | 1.35 | 1.35 |
| Hg2–Au7 | 2.723 | 1 | 0.395 | 1.36 | 1.36 |
| Hg3–Au5 | 2.760 | 1 | 0.351 | 1.38 | 1.38 |
| Hg7–Au4 | 2.793 | 1 | 0.346 | 1.40 | 1.40 |
| Hg4–Au4 | 2.803 | 1 | 0.327 | 1.40 | 1.40 |
| Hg6–Au5 | 2.814 | 1 | 0.315 | 1.41 | 1.41 |
| Hg3–Au2 | 2.816 | 1 | 0.312 | 1.41 | 1.41 |
| Hg7–Au7 | 2.818 | 1 | 0.313 | 1.41 | 1.41 |
| Hg7–Au3 | 2.861 | 1 | 0.293 | 1.43 | 1.43 |
| Hg5–Au4 | 2.893 | 1 | 0.289 | 1.48 | 1.42 |
| Hg6–Au3 | 2.922 | 1 | 0.269 | 1.46 | 1.46 |
| Hg5–Au2 | 2.977 | 1 | 0.221 | 1.49 | 1.49 |
| Hg4–Au6 | 3.010 | 1 | 0.221 | 1.50 | 1.50 |
| Hg3–Au3 | 3.027 | 1 | 0.219 | 1.51 | 1.51 |
| Hg3–Au4 | 3.048 | 1 | 0.204 | 1.52 | 1.52 |
| Hg7–Au1 | 3.165 | 1 | 0.155 | 1.58 | 1.58 |
| Au6–Au7 | 2.697 | 1 | 0.399 | 1.35 | 1.35 |
| Au2–Au5 | 2.701 | 1 | 0.405 | 1.35 | 1.35 |
| Au4–Au6 | 2.705 | 1 | 0.400 | 1.35 | 1.35 |
| Au3–Au4 | 2.714 | 1 | 0.391 | 1.36 | 1.36 |
| Au2–Au3 | 2.716 | 1 | 0.388 | 1.36 | 1.36 |
| Au3–Au5 | 2.730 | 1 | 0.379 | 1.36 | 1.36 |
| Au1–Au3 | 2.829 | 1 | 0.305 | 1.41 | 1.41 |
| Au1–Au6 | 2.850 | 1 | 0.304 | 1.45 | 1.40 |
| Au4–Au7 | 2.893 | 1 | 0.277 | 1.45 | 1.45 |
| Au2–Au4 | 2.930 | 1 | 0.261 | 1.47 | 1.47 |
| Au1–Au4 | 2.940 | 1 | 0.254 | 1.47 | 1.47 |
| Au5–Au6 | 2.943 | 1 | 0.243 | 1.47 | 1.47 |
| Au3–Au7 | 3.017 | 1 | 0.229 | 1.51 | 1.51 |
| Au1–Au5 | 3.023 | 1 | 0.213 | 1.51 | 1.51 |
| Au3–Au6 | 3.098 | 1 | 0.188 | 1.55 | 1.55 |
| Au4–Au5 | 3.178 | 1 | 0.169 | 1.59 | 1.59 |
| Au1–Au7 | 3.204 | 1 | 0.161 | 1.60 | 1.60 |
| K1–F27 | 2.465 | 1 | 0.181 | 1.28 | 1.18 |
| K5–F3 | 2.477 | 1 | 0.175 | 1.29 | 1.19 |
| K2–F9 | 2.501 | 1 | 0.166 | 1.30 | 1.20 |
| K3–F12 | 2.517 | 1 | 0.157 | 1.31 | 1.21 |
| K4–F8 | 2.533 | 1 | 0.152 | 1.32 | 1.22 |
| K6–F18 | 2.556 | 1 | 0.146 | 1.33 | 1.23 |
| K5–F26 | 2.558 | 1 | 0.150 | 1.33 | 1.23 |
| K3–F25 | 2.564 | 1 | 0.141 | 1.33 | 1.23 |
| K4–F19 | 2.564 | 1 | 0.145 | 1.33 | 1.23 |
| K1–F23 | 2.570 | 1 | 0.142 | 1.34 | 1.23 |
| K1–F4 | 2.572 | 1 | 0.143 | 1.34 | 1.23 |
| K5–F28 | 2.575 | 1 | 0.134 | 1.34 | 1.24 |
| K6–F7 | 2.581 | 1 | 0.137 | 1.34 | 1.24 |
| K2–F13 | 2.584 | 1 | 0.138 | 1.34 | 1.24 |
| K6–F21 | 2.610 | 1 | 0.132 | 1.36 | 1.25 |
| K1–F16 | 2.615 | 1 | 0.129 | 1.36 | 1.26 |
| K3–F32 | 2.637 | 1 | 0.119 | 1.37 | 1.27 |
| K3–F30 | 2.637 | 1 | 0.119 | 1.37 | 1.27 |
| K4–F27 | 2.668 | 1 | 0.110 | 1.39 | 1.28 |
| K4–F26 | 2.698 | 1 | 0.099 | 1.40 | 1.30 |
| K4–F2 | 2.701 | 1 | 0.106 | 1.40 | 1.30 |
| K5–F31 | 2.710 | 1 | 0.104 | 1.41 | 1.30 |
| K2–F22 | 2.712 | 1 | 0.100 | 1.41 | 1.30 |
| K4–F17 | 2.716 | 1 | 0.098 | 1.41 | 1.30 |
| K5–F19 | 2.716 | 1 | 0.097 | 1.41 | 1.30 |
| K2–F21 | 2.722 | 1 | 0.095 | 1.42 | 1.31 |
| K3–F11 | 2.724 | 1 | 0.096 | 1.42 | 1.31 |
| K2–F32 | 2.740 | 1 | 0.092 | 1.42 | 1.32 |
| K6–F32 | 2.751 | 1 | 0.092 | 1.43 | 1.32 |
| K6–F22 | 2.761 | 1 | 0.093 | 1.44 | 1.33 |
| K3–F9 | 2.779 | 1 | 0.088 | 1.45 | 1.33 |
| K1–F20 | 2.789 | 1 | 0.082 | 1.45 | 1.34 |
| K4–F5 | 2.820 | 1 | 0.077 | 1.47 | 1.35 |
| K6–F31 | 2.821 | 1 | 0.075 | 1.47 | 1.35 |
| K5–F4 | 2.853 | 1 | 0.075 | 1.46 | 1.40 |
| K1–F19 | 2.857 | 1 | 0.074 | 1.46 | 1.40 |
| K6–F13 | 2.900 | 1 | 0.064 | 1.51 | 1.39 |
| K1–F26 | 3.001 | 1 | 0.054 | 1.53 | 1.47 |
| Rb5–F30 | 2.638 | 1 | 0.159 | 1.42 | 1.21 |
| Rb2–F7 | 2.667 | 1 | 0.149 | 1.44 | 1.23 |
| Rb1–F2 | 2.700 | 1 | 0.140 | 1.46 | 1.24 |
| Rb6–F16 | 2.701 | 1 | 0.137 | 1.46 | 1.24 |
| Rb5–F12 | 2.702 | 1 | 0.136 | 1.46 | 1.24 |
| Rb6–F29 | 2.722 | 1 | 0.128 | 1.47 | 1.25 |
| Rb1–F20 | 2.729 | 1 | 0.129 | 1.47 | 1.26 |
| Rb1–F28 | 2.750 | 1 | 0.125 | 1.49 | 1.26 |
| Rb2–F4 | 2.752 | 1 | 0.123 | 1.49 | 1.27 |
| Rb6–F23 | 2.760 | 1 | 0.122 | 1.49 | 1.27 |
| Rb6–F24 | 2.764 | 1 | 0.118 | 1.49 | 1.27 |
| Rb3–F21 | 2.780 | 1 | 0.117 | 1.50 | 1.28 |
| Rb5–F14 | 2.780 | 1 | 0.112 | 1.50 | 1.28 |
| Rb2–F29 | 2.788 | 1 | 0.116 | 1.51 | 1.28 |
| Rb3–F3 | 2.790 | 1 | 0.111 | 1.51 | 1.28 |
| Rb4–F10 | 2.797 | 1 | 0.108 | 1.51 | 1.29 |
| Rb4–F26 | 2.800 | 1 | 0.111 | 1.51 | 1.29 |
| Rb1–F6 | 2.807 | 1 | 0.110 | 1.52 | 1.29 |
| Rb4–F2 | 2.808 | 1 | 0.110 | 1.52 | 1.29 |
| Rb5–F9 | 2.821 | 1 | 0.104 | 1.52 | 1.30 |
| Rb2–F12 | 2.836 | 1 | 0.103 | 1.53 | 1.30 |
| Rb4–F8 | 2.843 | 1 | 0.100 | 1.54 | 1.31 |
| Rb4–F3 | 2.848 | 1 | 0.101 | 1.54 | 1.31 |
| Rb1–F24 | 2.852 | 1 | 0.102 | 1.54 | 1.31 |
| Rb4–F17 | 2.859 | 1 | 0.098 | 1.54 | 1.32 |
| Rb6–F15 | 2.859 | 1 | 0.097 | 1.54 | 1.32 |
| Rb3–F31 | 2.906 | 1 | 0.087 | 1.57 | 1.34 |
| Rb3–F6 | 2.909 | 1 | 0.084 | 1.57 | 1.34 |
| Rb3–F24 | 2.910 | 1 | 0.088 | 1.57 | 1.34 |
| Rb6–F6 | 2.934 | 1 | 0.085 | 1.56 | 1.38 |
| Rb2–F1 | 2.949 | 1 | 0.078 | 1.59 | 1.36 |
| Rb3–F28 | 2.965 | 1 | 0.077 | 1.57 | 1.39 |
| Rb4–F6 | 2.966 | 1 | 0.077 | 1.57 | 1.39 |
| Rb1–F29 | 2.972 | 1 | 0.078 | 1.58 | 1.40 |
| Rb5–F1 | 2.985 | 1 | 0.070 | 1.61 | 1.37 |
| Rb6–F20 | 3.010 | 1 | 0.071 | 1.60 | 1.41 |
| Rb2–F30 | 3.015 | 1 | 0.071 | 1.60 | 1.42 |
| Rb4–F19 | 3.028 | 1 | 0.069 | 1.60 | 1.42 |
| Rb2–F15 | 3.059 | 1 | 0.062 | 1.62 | 1.44 |
| Rb1–F23 | 3.073 | 1 | 0.062 | 1.66 | 1.41 |
| Rb3–F22 | 3.131 | 1 | 0.054 | 1.66 | 1.47 |
| Rb5–F24 | 3.313 | 1 | 0.038 | 1.76 | 1.56 |
| K5–Tl2 | 3.328 | 1 | 0.058 | 1.56 | 1.76 |
| K2–Tl6 | 3.611 | 1 | 0.036 | 1.66 | 1.95 |
| K6–Tl6 | 3.840 | 1 | 0.025 | 1.73 | 2.11 |
| Rb3–Tl6 | 4.050 | 1 | 0.022 | 1.90 | 2.15 |
| K5–Rb4 | 3.707 | 1 | 0.021 | 1.78 | 1.93 |
| K1–Rb1 | 3.708 | 1 | 0.020 | 1.78 | 1.93 |
| K4–Rb4 | 3.739 | 1 | 0.021 | 1.79 | 1.94 |
| K2–K6 | 3.623 | 1 | 0.019 | 1.81 | 1.81 |
| Rb2–Rb5 | 3.772 | 1 | 0.023 | 1.89 | 1.89 |
| Rb3–Rb6 | 3.819 | 1 | 0.021 | 1.91 | 1.91 |
| Rb1–Rb6 | 3.875 | 1 | 0.020 | 1.94 | 1.94 |
| Rb5–Rb6 | 4.148 | 1 | 0.011 | 2.07 | 2.07 |

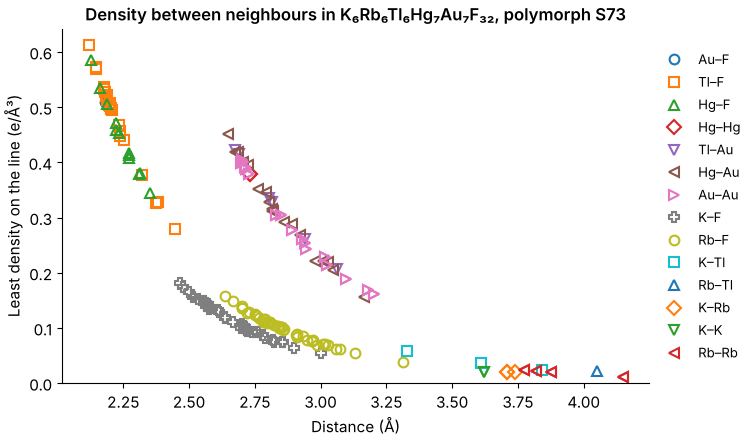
The least electron density on the straight line between each pair of neighbours, against their distance.

This is the density in e/Å³ along the densest contact of each pair of elements, against the share of the way from the first atom to the second.

| Share | Au–F, 2.18 Å | Tl–F, 2.12 Å | Hg–F, 2.13 Å | Hg–Hg, 2.73 Å | Tl–Au, 2.67 Å | Hg–Au, 2.65 Å | Au–Au, 2.70 Å | K–F, 2.46 Å | Rb–F, 2.64 Å | K–Tl, 3.33 Å | Rb–Tl, 4.05 Å | K–Rb, 3.71 Å | K–K, 3.62 Å | Rb–Rb, 3.77 Å |
| --- | --- | --- | --- | --- | --- | --- | --- | --- | --- | --- | --- | --- | --- | --- |
| 0.15 | 55.2 | 59.8 | 59.9 | 23.2 | 25.3 | 25.6 | 23.5 | 5.76 | 13.9 | 3.85 | 2.81 | 3.29 | 3.41 | 3.32 |
| 0.20 | 18.9 | 21.7 | 20.9 | 10.1 | 11.1 | 11.1 | 9.82 | 3.87 | 4.07 | 2.21 | 1.36 | 1.58 | 1.7 | 1.68 |
| 0.25 | 9.81 | 11.7 | 11.1 | 4.41 | 4.78 | 4.97 | 4.43 | 2.65 | 2.32 | 1.02 | 0.581 | 0.631 | 0.696 | 0.796 |
| 0.30 | 5.08 | 6.06 | 5.75 | 1.98 | 2.12 | 2.28 | 2.06 | 1.57 | 1.44 | 0.436 | 0.227 | 0.237 | 0.267 | 0.344 |
| 0.35 | 2.59 | 3.08 | 2.93 | 0.994 | 1.07 | 1.16 | 1.06 | 0.859 | 0.845 | 0.187 | 0.0886 | 0.0908 | 0.104 | 0.144 |
| 0.40 | 1.37 | 1.63 | 1.54 | 0.586 | 0.65 | 0.698 | 0.631 | 0.463 | 0.475 | 0.091 | 0.0382 | 0.0389 | 0.0442 | 0.0616 |
| 0.45 | 0.792 | 0.951 | 0.904 | 0.421 | 0.476 | 0.504 | 0.455 | 0.264 | 0.271 | 0.0607 | 0.0234 | 0.0226 | 0.0242 | 0.0307 |
| 0.50 | 0.556 | 0.671 | 0.64 | 0.379 | 0.423 | 0.451 | 0.405 | 0.187 | 0.177 | 0.0619 | 0.0241 | 0.0216 | 0.0195 | 0.0232 |
| 0.55 | 0.513 | 0.615 | 0.589 | 0.424 | 0.466 | 0.5 | 0.446 | 0.195 | 0.161 | 0.0866 | 0.0367 | 0.0333 | 0.0241 | 0.031 |
| 0.60 | 0.625 | 0.736 | 0.711 | 0.593 | 0.644 | 0.693 | 0.615 | 0.284 | 0.216 | 0.148 | 0.0686 | 0.069 | 0.0442 | 0.0621 |
| 0.65 | 0.93 | 1.07 | 1.04 | 1 | 1.09 | 1.17 | 1.04 | 0.492 | 0.369 | 0.293 | 0.139 | 0.16 | 0.103 | 0.145 |
| 0.70 | 1.55 | 1.75 | 1.7 | 1.98 | 2.16 | 2.29 | 2.05 | 0.939 | 0.711 | 0.672 | 0.305 | 0.376 | 0.267 | 0.346 |
| 0.75 | 2.69 | 2.97 | 2.9 | 4.41 | 4.68 | 4.91 | 4.47 | 1.86 | 1.46 | 1.74 | 0.733 | 0.855 | 0.695 | 0.802 |
| 0.80 | 4.75 | 5.09 | 5 | 10.1 | 10.3 | 10.7 | 9.94 | 3.68 | 3.04 | 4.93 | 2.09 | 1.76 | 1.69 | 1.69 |
| 0.85 | 8.03 | 8.34 | 8.24 | 23.2 | 24.5 | 25.4 | 23.6 | 7.04 | 6.2 | 13.7 | 7.08 | 3.49 | 3.4 | 3.34 |

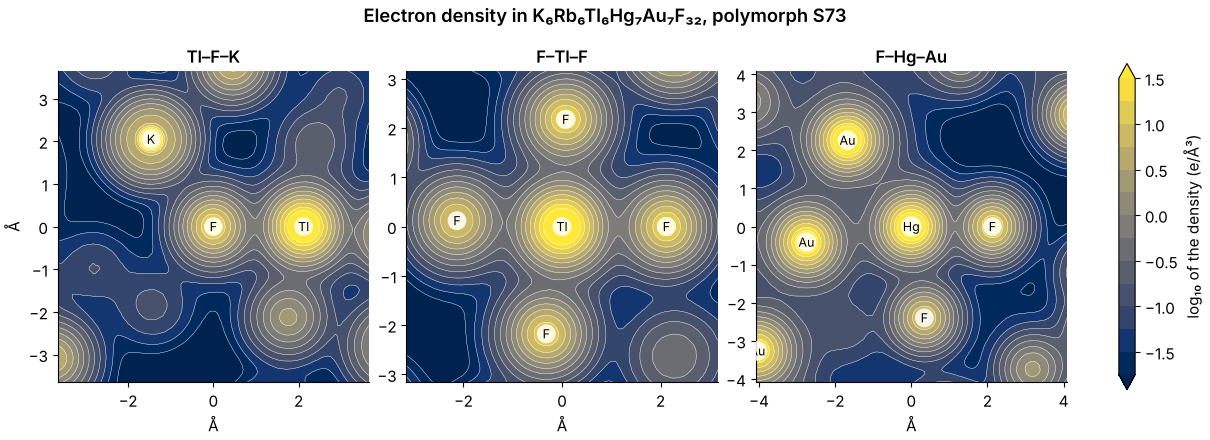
The density of all electrons in planes through Tl–F–K, F–Tl–F and F–Hg–Au, with contours a quarter of a decade apart. Atoms within 0.35 Å of a plane are labelled.

The electron localisation function, ELF, is near 1 where electrons pair, 0.5 in a uniform gas, and near 0 between closed shells. It was found from the smooth valence orbitals on a grid of 42×70×108 points, so it is only qualitative near a nucleus, and means nothing inside the cores. These are its values along the same lines.

| Share | Au–F | Tl–F | Hg–F | Hg–Hg | Tl–Au | Hg–Au | Au–Au | K–F | Rb–F | K–Tl | Rb–Tl | K–Rb | K–K | Rb–Rb |
| --- | --- | --- | --- | --- | --- | --- | --- | --- | --- | --- | --- | --- | --- | --- |
| 0.25 | 0.63 | 0.18 | 0.60 | 0.52 | 0.17 | 0.52 | 0.54 | 0.87 | 0.89 | 0.85 | 0.85 | 0.81 | 0.82 | 0.87 |
| 0.30 | 0.57 | 0.14 | 0.55 | 0.43 | 0.28 | 0.44 | 0.44 | 0.86 | 0.89 | 0.70 | 0.69 | 0.61 | 0.63 | 0.77 |
| 0.35 | 0.47 | 0.20 | 0.46 | 0.34 | 0.38 | 0.36 | 0.35 | 0.78 | 0.85 | 0.33 | 0.29 | 0.23 | 0.25 | 0.54 |
| 0.40 | 0.33 | 0.26 | 0.34 | 0.27 | 0.39 | 0.31 | 0.30 | 0.53 | 0.67 | 0.05 | 0.04 | 0.03 | 0.04 | 0.16 |
| 0.45 | 0.19 | 0.26 | 0.21 | 0.25 | 0.33 | 0.29 | 0.28 | 0.17 | 0.31 | 0.02 | 0.01 | 0.01 | 0.01 | 0.02 |
| 0.50 | 0.12 | 0.20 | 0.14 | 0.26 | 0.29 | 0.28 | 0.28 | 0.04 | 0.08 | 0.02 | 0.02 | 0.01 | 0.00 | 0.01 |
| 0.55 | 0.15 | 0.21 | 0.17 | 0.27 | 0.25 | 0.27 | 0.26 | 0.06 | 0.05 | 0.06 | 0.08 | 0.03 | 0.01 | 0.02 |
| 0.60 | 0.33 | 0.36 | 0.35 | 0.28 | 0.26 | 0.28 | 0.27 | 0.24 | 0.16 | 0.12 | 0.29 | 0.19 | 0.04 | 0.17 |
| 0.65 | 0.59 | 0.60 | 0.61 | 0.34 | 0.33 | 0.36 | 0.34 | 0.58 | 0.47 | 0.22 | 0.42 | 0.57 | 0.25 | 0.54 |
| 0.70 | 0.77 | 0.76 | 0.77 | 0.43 | 0.45 | 0.47 | 0.44 | 0.78 | 0.73 | 0.30 | 0.45 | 0.79 | 0.63 | 0.79 |
| 0.75 | 0.80 | 0.80 | 0.79 | 0.52 | 0.56 | 0.56 | 0.55 | 0.84 | 0.83 | 0.26 | 0.46 | 0.88 | 0.82 | 0.88 |

| Pair | Mean ELF where the density is least |
| --- | --- |
| Au–F | 0.14 |
| Tl–F | 0.15 |
| Hg–F | 0.12 |
| Hg–Hg | 0.26 |
| Tl–Au | 0.25 |
| Hg–Au | 0.22 |
| Au–Au | 0.20 |
| K–F | 0.03 |
| Rb–F | 0.03 |
| K–Tl | 0.01 |
| Rb–Tl | 0.01 |
| K–Rb | 0.01 |
| K–K | 0.00 |
| Rb–Rb | 0.01 |

Its maxima above 0.6 that lie over 0.45 Å from every nucleus mark bonding pairs, lone pairs, or the closed outer shell of an anion or a cation. One this close to a heavy atom can lie inside its core. In a void with almost no density the function is unreliable. Those over 0.5 Å beyond the nearest atom's covalent radius aren't listed. This is the highest beside each site.

| Nearest site | ELF | Fractional position | Distance (Å) | Next nearest | Its distance (Å) |
| --- | --- | --- | --- | --- | --- |
| Rb5 | 0.90 | 0.095 0.514 0.500 | 0.79 | F9 | 2.35 |
| Rb1 | 0.90 | 0.262 0.557 0.852 | 0.74 | F6 | 2.34 |
| Rb4 | 0.90 | 0.929 0.700 0.000 | 0.75 | F17 | 2.34 |
| Rb6 | 0.90 | 0.810 0.343 0.815 | 0.79 | F16 | 2.25 |
| Rb3 | 0.90 | 0.857 0.671 0.731 | 0.79 | F21 | 2.52 |
| Rb2 | 0.90 | 0.524 0.286 0.648 | 0.76 | F7 | 2.20 |
| K3 | 0.88 | 0.643 0.700 0.407 | 0.67 | F30 | 2.30 |
| K2 | 0.88 | 0.976 0.900 0.500 | 0.67 | F13 | 2.18 |
| K6 | 0.88 | 0.524 0.943 0.537 | 0.71 | F32 | 2.27 |
| K5 | 0.88 | 0.333 0.929 0.778 | 0.70 | F28 | 2.29 |
| K1 | 0.88 | 0.429 0.214 0.907 | 0.68 | F4 | 2.24 |
| K4 | 0.88 | 0.405 0.871 0.037 | 0.67 | F27 | 2.15 |
| F5 | 0.85 | 0.167 0.871 0.157 | 0.57 | K4 | 2.25 |
| F12 | 0.85 | 0.476 0.600 0.537 | 0.54 | K3 | 2.20 |
| F16 | 0.85 | 0.833 0.186 0.880 | 0.54 | Rb6 | 2.17 |
| F32 | 0.85 | 0.714 0.929 0.435 | 0.56 | Hg7 | 2.28 |
| F25 | 0.85 | 0.786 0.729 0.306 | 0.56 | K3 | 2.08 |
| F28 | 0.85 | 0.405 0.786 0.750 | 0.54 | K5 | 2.19 |
| F30 | 0.85 | 0.690 0.529 0.472 | 0.54 | K3 | 2.18 |
| F14 | 0.85 | 0.048 0.343 0.509 | 0.57 | Rb5 | 2.21 |
| F13 | 0.85 | 0.833 0.071 0.444 | 0.54 | Au1 | 2.39 |
| F27 | 0.85 | 0.452 0.071 0.065 | 0.57 | K1 | 2.06 |
| F8 | 0.85 | 0.690 0.786 0.083 | 0.57 | Rb4 | 2.31 |
| F10 | 0.85 | 0.643 0.600 0.019 | 0.55 | Hg5 | 2.46 |
| F11 | 0.85 | 0.452 0.857 0.296 | 0.57 | K3 | 2.22 |
| F18 | 0.85 | 0.262 0.071 0.435 | 0.54 | Hg3 | 2.37 |
| F3 | 0.85 | 0.048 0.929 0.815 | 0.57 | K5 | 1.98 |
| F31 | 0.85 | 0.690 0.929 0.722 | 0.56 | Tl2 | 2.35 |
| F7 | 0.85 | 0.643 0.229 0.574 | 0.56 | Rb2 | 2.10 |
| F15 | 0.85 | 0.952 0.229 0.722 | 0.57 | Tl2 | 2.33 |
| F2 | 0.85 | 0.357 0.657 0.944 | 0.56 | Rb1 | 2.43 |
| F22 | 0.85 | 0.262 0.871 0.611 | 0.54 | K6 | 2.38 |
| F4 | 0.85 | 0.452 0.157 0.759 | 0.57 | Tl2 | 2.35 |
| F1 | 0.85 | 0.429 0.429 0.444 | 0.55 | Hg3 | 2.34 |
| F19 | 0.85 | 0.119 0.014 0.926 | 0.52 | Hg2 | 2.27 |
| F21 | 0.85 | 0.714 0.800 0.565 | 0.57 | K6 | 2.24 |
| F17 | 0.85 | 0.048 0.686 0.093 | 0.55 | Rb4 | 2.34 |
| F26 | 0.85 | 0.667 0.900 0.917 | 0.55 | Rb4 | 2.26 |
| F6 | 0.85 | 0.857 0.586 0.898 | 0.58 | Tl4 | 2.43 |
| F29 | 0.85 | 0.690 0.543 0.722 | 0.57 | Tl1 | 2.37 |
| F20 | 0.85 | 0.595 0.314 0.981 | 0.53 | Tl4 | 2.30 |
| F23 | 0.85 | 0.071 0.286 0.917 | 0.55 | Rb6 | 2.26 |
| F24 | 0.85 | 0.190 0.543 0.750 | 0.54 | Rb1 | 2.34 |
| F9 | 0.85 | 0.095 0.757 0.398 | 0.58 | K2 | 2.06 |
| Au2 | 0.64 | 0.381 0.457 0.269 | 0.50 | Hg3 | 2.36 |
| Au1 | 0.64 | 0.976 0.129 0.333 | 0.48 | F13 | 1.74 |
| Au3 | 0.64 | 0.690 0.286 0.269 | 0.47 | Au4 | 2.46 |
| Au5 | 0.64 | 0.095 0.400 0.278 | 0.52 | Au2 | 2.39 |
| Au7 | 0.63 | 0.810 0.200 0.139 | 0.48 | Au6 | 2.34 |
| Au6 | 0.63 | 0.048 0.286 0.167 | 0.47 | Au1 | 2.40 |
| Au4 | 0.63 | 0.452 0.243 0.222 | 0.49 | Au3 | 2.41 |
| Hg2 | 0.61 | 0.976 0.057 0.019 | 0.48 | F19 | 1.74 |
| Hg3 | 0.61 | 0.310 0.243 0.398 | 0.53 | F18 | 1.76 |
| Hg4 | 0.61 | 0.286 0.057 0.167 | 0.48 | F27 | 1.69 |
| Hg6 | 0.61 | 0.833 0.586 0.176 | 0.48 | F17 | 1.78 |
| Hg1 | 0.61 | 0.738 0.900 0.148 | 0.50 | F8 | 1.77 |
| Hg7 | 0.61 | 0.619 0.029 0.343 | 0.50 | F32 | 1.64 |
| Hg5 | 0.61 | 0.405 0.500 0.083 | 0.50 | F10 | 1.84 |

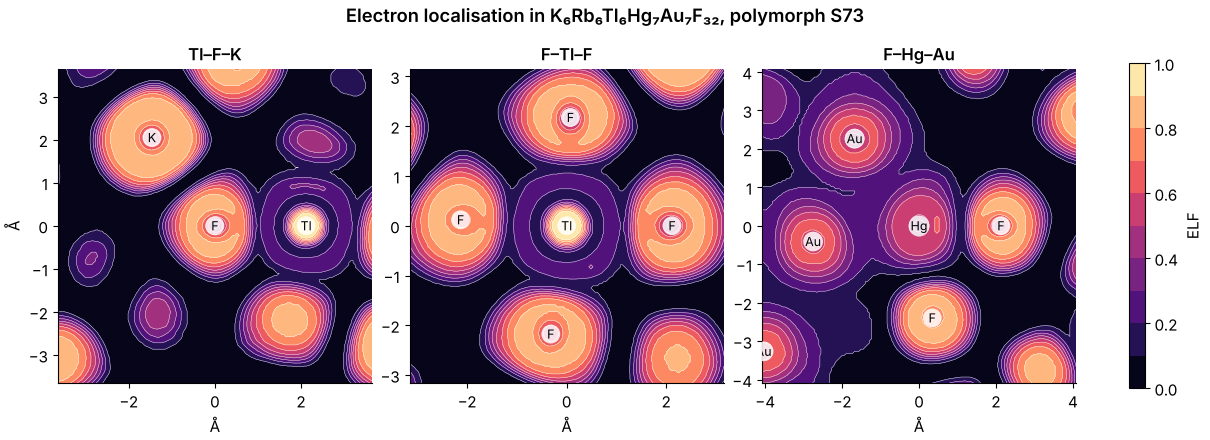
The electron localisation function of the valence electrons in planes through Tl–F–K, F–Tl–F and F–Hg–Au. Atoms within 0.35 Å of a plane are labelled, and values inside their cores mean nothing. Any specks or ragged edges where the density is low are numerical noise.

VASP averages an electron's electrostatic energy in the smooth density over a small sphere round each nucleus. Between atoms of one element, a lower energy tends to bind the core electrons more tightly. It isn't a core level, which also feels exchange and correlation, and the true shape of the atom's own shells inside its sphere. So calculated core levels can split by more or less. These are VASP's values in eV, with the atoms in order of atomic number.

```
 average (electrostatic) potential at core
       1-119.2652       2-118.8255       3-119.5760       4-119.2704       5-119.7899
       6-119.2259       7-119.3043       8-119.5993       9-118.9519      10-119.5293
      11-119.4471      12-119.3625      13-119.4069      14-119.6368      15-119.5685
      16-119.6310      17-119.2173      18-119.4563      19-118.9959      20-119.3140
      21-119.2090      22-119.2522      23-119.2320      24-119.1468      25-119.6413
      26-119.2014      27-119.2185      28-119.3223      29-119.2540      30-118.8033
      31-119.2300      32-119.1261      33 -82.6157      34 -82.9793      35 -82.3606
      36 -82.4541      37 -82.6840      38 -82.7836      39 -57.6828      40 -57.7049
      41 -57.7748      42 -57.4863      43 -57.8250      44 -57.6991      45 -97.3293
      46 -97.8341      47 -98.0827      48 -98.0234      49 -97.8921      50 -97.8443
      51 -97.8263      52 -98.0943      53 -98.3264      54 -98.4445      55 -98.4385
      56 -98.3610      57 -98.3067      58 -98.5642      59 -56.1345      60 -56.3160
      61 -56.3858      62 -56.4510      63 -56.3317      64 -55.8170
```

| Site | Energy at the core (eV) | Below the element's mean (eV) | Madelung potential of the Bader charges (V) | Of the nominal charges (V) |
| --- | --- | --- | --- | --- |
| K1 | -82.616 | -0.03 | -8.78 | -14.37 |
| K2 | -82.979 | +0.33 | -9.13 | -13.52 |
| K3 | -82.361 | -0.29 | -9.56 | -10.84 |
| K4 | -82.454 | -0.19 | -9.75 | -10.16 |
| K5 | -82.684 | +0.04 | -9.67 | -23.95 |
| K6 | -82.784 | +0.14 | -9.28 | -18.34 |
| Rb1 | -57.683 | -0.01 | -8.38 | -17.00 |
| Rb2 | -57.705 | +0.01 | -9.18 | -22.48 |
| Rb3 | -57.775 | +0.08 | -8.76 | -23.68 |
| Rb4 | -57.486 | -0.21 | -9.14 | -13.98 |
| Rb5 | -57.825 | +0.13 | -8.99 | -17.94 |
| Rb6 | -57.699 | 0.00 | -8.94 | -21.11 |
| Tl1 | -56.135 | -0.10 | -18.67 | -29.10 |
| Tl2 | -56.316 | +0.08 | -18.55 | -28.89 |
| Tl3 | -56.386 | +0.15 | -10.11 | -0.58 |
| Tl4 | -56.451 | +0.21 | -9.41 | -0.70 |
| Tl5 | -56.332 | +0.09 | -11.21 | -4.21 |
| Tl6 | -55.817 | -0.42 | -8.95 | -19.85 |
| Hg1 | -98.094 | -0.27 | -7.91 | -0.66 |
| Hg2 | -98.326 | -0.04 | -6.36 | -5.13 |
| Hg3 | -98.445 | +0.08 | -5.73 | +5.36 |
| Hg4 | -98.439 | +0.08 | -5.26 | +8.50 |
| Hg5 | -98.361 | 0.00 | -5.07 | +6.61 |
| Hg6 | -98.307 | -0.06 | -5.67 | +7.45 |
| Hg7 | -98.564 | +0.20 | -5.55 | +7.52 |
| Au1 | -97.329 | -0.50 | +0.87 | +15.47 |
| Au2 | -97.834 | 0.00 | +4.34 | +17.03 |
| Au3 | -98.083 | +0.25 | +5.22 | +23.14 |
| Au4 | -98.023 | +0.19 | +5.01 | +24.45 |
| Au5 | -97.892 | +0.06 | +4.48 | +18.99 |
| Au6 | -97.844 | +0.01 | +5.18 | +21.39 |
| Au7 | -97.826 | -0.01 | +5.20 | +18.28 |
| F1 | -119.265 | -0.05 | +6.24 | +8.12 |
| F2 | -118.826 | -0.49 | +5.51 | +6.38 |
| F3 | -119.576 | +0.26 | +7.19 | -5.92 |
| F4 | -119.270 | -0.04 | +6.74 | -6.09 |
| F5 | -119.790 | +0.48 | +6.66 | +16.18 |
| F6 | -119.226 | -0.09 | +6.40 | +2.40 |
| F7 | -119.304 | -0.01 | +5.53 | +0.18 |
| F8 | -119.599 | +0.29 | +5.72 | +13.28 |
| F9 | -118.952 | -0.36 | +6.67 | +8.95 |
| F10 | -119.529 | +0.22 | +6.90 | +16.17 |
| F11 | -119.447 | +0.13 | +6.57 | +17.40 |
| F12 | -119.362 | +0.05 | +6.64 | -3.04 |
| F13 | -119.407 | +0.09 | +6.18 | +13.71 |
| F14 | -119.637 | +0.32 | +5.95 | +6.25 |
| F15 | -119.569 | +0.26 | +6.39 | -6.73 |
| F16 | -119.631 | +0.32 | +6.64 | -1.33 |
| F17 | -119.217 | -0.10 | +6.76 | +18.39 |
| F18 | -119.456 | +0.14 | +6.69 | +13.08 |
| F19 | -118.996 | -0.32 | +5.64 | +2.49 |
| F20 | -119.314 | 0.00 | +7.45 | +9.38 |
| F21 | -119.209 | -0.10 | +6.80 | -4.61 |
| F22 | -119.252 | -0.06 | +7.03 | -4.32 |
| F23 | -119.232 | -0.08 | +7.60 | +8.52 |
| F24 | -119.147 | -0.17 | +7.20 | -6.16 |
| F25 | -119.641 | +0.33 | +6.38 | +15.30 |
| F26 | -119.201 | -0.11 | +6.67 | -2.23 |
| F27 | -119.219 | -0.09 | +7.05 | +15.07 |
| F28 | -119.322 | +0.01 | +6.66 | -6.97 |
| F29 | -119.254 | -0.06 | +7.06 | -6.43 |
| F30 | -118.803 | -0.51 | +6.07 | +4.48 |
| F31 | -119.230 | -0.08 | +6.55 | -7.40 |
| F32 | -119.126 | -0.19 | +5.44 | +9.12 |

The Madelung potentials are Ewald sums over point charges at the other nuclei. A higher one binds electrons more tightly, but it leaves out the atom's own charge and the shapes of its neighbours, so it need not follow small shifts. Their energy, E = ½ Σ qV, is -3.15 eV per atom with the Bader charges and -2.08 with the nominal ones.

## Thermal expansion and heat capacity of polymorph S73

The phonons here are calculated in the learned interatomic potential that was used for the structure search.

A harmonic crystal doesn't expand. A real one does because its frequencies change with strain, so that straining it can lower the phonons' free energy at the cost of some elastic energy. Two routes are taken. The first expands to first order about the static structure, which gives every direction. The second finds the least of the free energy over several volumes, which also gives the bulk modulus against temperature, but it keeps the static shape of the cell at each volume. Neither includes the change of frequency that the phonons' own amplitudes bring.

### Polymorph S73

The structure (P1, 64 atoms) was taken from DFT and relaxed again in the learned potential, since phonons need a structure at rest in the forces that are used. Its volume went from 19.231 to 19.221 Å³ per atom, a change of −0.1%, and the furthest that an atom moved within the cell was 0.272 Å. The conventional cell is then a = 6.946, b = 11.230 and c = 16.905 Å, with α = 71.4°, β = 80.4° and γ = 84.2°.

The force constants come from moving each of the 64 atoms of the primitive cell by ±0.02 Å along three axes, in a supercell of 2496 atoms whose shortest repeat is 37.1 Å. On a mesh of 10×6×4 wave vectors, which avoids Γ, the frequencies reach 14.54 THz and average 4.86 THz. The lowest is 0.14 THz, so none is imaginary.

The mesh's modes are spread as follows, per atom of the crystal. Each mode is divided among the elements by their shares of its kinetic energy.

| Frequency (THz) | All | F | K | Rb | Au | Hg | Tl |
| --- | --- | --- | --- | --- | --- | --- | --- |
| 0.00 to 0.48 | 0.0130 | 0.0013 | 0.0005 | 0.0011 | 0.0036 | 0.0037 | 0.0028 |
| 0.48 to 0.97 | 0.1371 | 0.0144 | 0.0063 | 0.0163 | 0.0273 | 0.0405 | 0.0322 |
| 0.97 to 1.45 | 0.2355 | 0.0247 | 0.0103 | 0.0357 | 0.0425 | 0.0654 | 0.0569 |
| 1.45 to 1.94 | 0.2480 | 0.0300 | 0.0169 | 0.0442 | 0.0454 | 0.0580 | 0.0536 |
| 1.94 to 2.42 | 0.2258 | 0.0350 | 0.0247 | 0.0475 | 0.0442 | 0.0415 | 0.0328 |
| 2.42 to 2.91 | 0.2104 | 0.0538 | 0.0268 | 0.0442 | 0.0358 | 0.0290 | 0.0208 |
| 2.91 to 3.39 | 0.2107 | 0.0758 | 0.0308 | 0.0409 | 0.0275 | 0.0210 | 0.0147 |
| 3.39 to 3.88 | 0.1652 | 0.0655 | 0.0321 | 0.0203 | 0.0217 | 0.0131 | 0.0125 |
| 3.88 to 4.36 | 0.1576 | 0.0747 | 0.0304 | 0.0100 | 0.0196 | 0.0135 | 0.0094 |
| 4.36 to 4.85 | 0.1594 | 0.0882 | 0.0225 | 0.0086 | 0.0217 | 0.0117 | 0.0066 |
| 4.85 to 5.33 | 0.1461 | 0.0915 | 0.0178 | 0.0041 | 0.0213 | 0.0061 | 0.0053 |
| 5.33 to 5.82 | 0.1249 | 0.0872 | 0.0126 | 0.0020 | 0.0137 | 0.0042 | 0.0051 |
| 5.82 to 6.30 | 0.1281 | 0.1051 | 0.0137 | 0.0020 | 0.0011 | 0.0028 | 0.0035 |
| 6.30 to 6.79 | 0.0962 | 0.0828 | 0.0073 | 0.0017 | 0.0004 | 0.0019 | 0.0021 |
| 6.79 to 7.27 | 0.1113 | 0.0936 | 0.0125 | 0.0010 | 0.0003 | 0.0019 | 0.0020 |
| 7.27 to 7.76 | 0.0835 | 0.0718 | 0.0076 | 0.0008 | 0.0002 | 0.0017 | 0.0015 |
| 7.76 to 8.24 | 0.0471 | 0.0408 | 0.0040 | 0.0003 | 0.0002 | 0.0011 | 0.0008 |
| 8.24 to 8.73 | 0.0424 | 0.0385 | 0.0013 | 0.0002 | 0.0001 | 0.0016 | 0.0008 |
| 8.73 to 9.21 | 0.0247 | 0.0231 | 0.0006 | 0.0000 | 0.0001 | 0.0008 | 0.0001 |
| 9.21 to 9.69 | 0.0576 | 0.0548 | 0.0004 | 0.0001 | 0.0003 | 0.0017 | 0.0003 |
| 9.69 to 10.18 | 0.0493 | 0.0463 | 0.0005 | 0.0001 | 0.0007 | 0.0013 | 0.0004 |
| 10.18 to 10.66 | 0.0661 | 0.0622 | 0.0005 | 0.0001 | 0.0002 | 0.0011 | 0.0022 |
| 10.66 to 11.15 | 0.0613 | 0.0565 | 0.0003 | 0.0000 | 0.0001 | 0.0016 | 0.0028 |
| 11.15 to 11.63 | 0.0578 | 0.0531 | 0.0001 | 0.0000 | 0.0001 | 0.0009 | 0.0036 |
| 11.63 to 12.12 | 0.0383 | 0.0344 | 0.0001 | 0.0000 | 0.0000 | 0.0004 | 0.0033 |
| 12.12 to 12.60 | 0.0323 | 0.0295 | 0.0001 | 0.0000 | 0.0000 | 0.0011 | 0.0015 |
| 12.60 to 13.09 | 0.0227 | 0.0202 | 0.0001 | 0.0000 | 0.0000 | 0.0004 | 0.0019 |
| 13.09 to 13.57 | 0.0063 | 0.0056 | 0.0000 | 0.0000 | 0.0000 | 0.0000 | 0.0006 |
| 13.57 to 14.06 | 0.0099 | 0.0088 | 0.0000 | 0.0000 | 0.0000 | 0.0000 | 0.0011 |
| 14.06 to 14.54 | 0.0313 | 0.0308 | 0.0001 | 0.0000 | 0.0000 | 0.0000 | 0.0002 |

#### Heat capacity and entropy

With x = hν/kT, a mode adds k·x²eˣ/(eˣ − 1)² to the heat capacity, k[x/(eˣ − 1) − ln(1 − e⁻ˣ)] to the entropy, and hν/2 + kT ln(1 − e⁻ˣ) to the free energy. These are averaged over the mesh, and given per atom. The mean square frequency is 34.78 THz², which corresponds to a Debye temperature of (h/k)·√(5⟨ν²⟩/3) = 365 K.

| T (K) | Free energy (meV) | Energy (meV) | Entropy (k) | Cv (k) | Cv (J/(g K)) |
| --- | --- | --- | --- | --- | --- |
| 0 | 30.17 | 30.17 | 0.0000 | 0.0000 | 0.0000 |
| 30 | 29.84 | 30.83 | 0.3842 | 0.6648 | 0.0659 |
| 40 | 29.41 | 31.53 | 0.6131 | 0.9343 | 0.0927 |
| 50 | 28.78 | 32.44 | 0.8478 | 1.1728 | 0.1163 |
| 75 | 26.34 | 35.50 | 1.4179 | 1.6438 | 0.1631 |
| 100 | 22.71 | 39.42 | 1.9390 | 1.9762 | 0.1960 |
| 125 | 18.02 | 43.95 | 2.4069 | 2.2129 | 0.2195 |
| 150 | 12.37 | 48.91 | 2.8263 | 2.3834 | 0.2364 |
| 200 | −1.40 | 59.69 | 3.5448 | 2.6008 | 0.2580 |
| 250 | −18.00 | 71.19 | 4.1397 | 2.7248 | 0.2703 |
| 300 | −36.95 | 83.10 | 4.6437 | 2.8004 | 0.2778 |
| 350 | −57.91 | 95.28 | 5.0793 | 2.8492 | 0.2826 |
| 400 | −80.64 | 107.63 | 5.4620 | 2.8824 | 0.2859 |
| 450 | −104.92 | 120.11 | 5.8030 | 2.9059 | 0.2882 |
| 500 | −130.60 | 132.66 | 6.1101 | 2.9231 | 0.2900 |
| 600 | −185.62 | 157.96 | 6.6452 | 2.9459 | 0.2922 |
| 700 | −244.90 | 183.41 | 7.1005 | 2.9600 | 0.2936 |
| 800 | −307.83 | 208.96 | 7.4964 | 2.9692 | 0.2945 |
| 900 | −373.96 | 234.58 | 7.8465 | 2.9756 | 0.2952 |
| 1000 | −442.95 | 260.24 | 8.1602 | 2.9802 | 0.2956 |

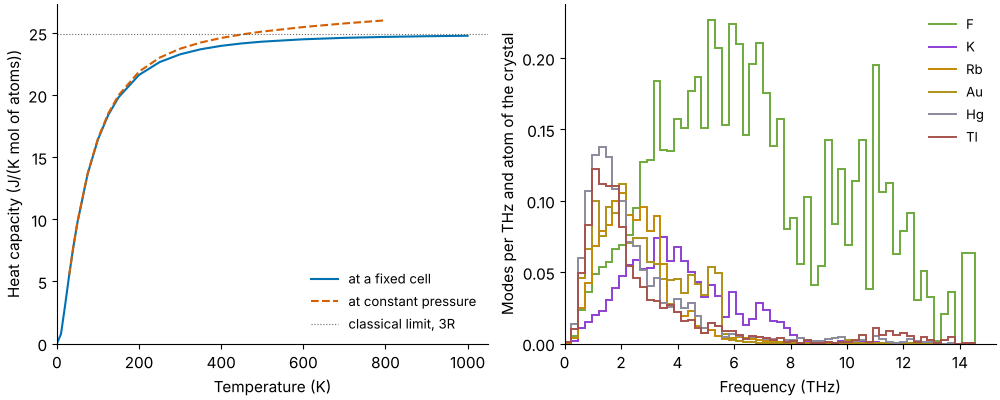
The lattice's heat capacity in S73 (left), and the density of the phonons from which it comes, divided among the elements by their shares of each mode's kinetic energy (right). The curve at constant pressure ends before the strain from warming passes 1.7% in the mean or 3% in one direction.

#### Stiffness

The cell was strained by ±0.6% in each of the six Voigt directions, with shears as engineering strains, and its atoms were relaxed each time. x, y and z are the Cartesian axes in which the conventional cell's unit vectors are a = (1.000, 0.000, 0.000), b = (0.101, 0.995, 0.000), c = (0.167, 0.304, 0.938). Stresses are in GPa, and positive in tension.

| Strain | xx | yy | zz | yz | xz | xy | Energy (meV/atom) | Largest shift (Å) |
| --- | --- | --- | --- | --- | --- | --- | --- | --- |
| +xx | 0.278 | 0.129 | 0.126 | 0.004 | 0.029 | 0.008 | 0.101 | 0.036 |
| −xx | −0.293 | −0.136 | −0.134 | −0.003 | −0.029 | −0.010 | 0.105 | 0.036 |
| +yy | 0.128 | 0.329 | 0.133 | −0.001 | 0.007 | 0.006 | 0.119 | 0.038 |
| −yy | −0.135 | −0.337 | −0.140 | 0.000 | −0.007 | −0.009 | 0.121 | 0.039 |
| +zz | 0.126 | 0.133 | 0.293 | 0.006 | 0.011 | −0.009 | 0.106 | 0.045 |
| −zz | −0.134 | −0.141 | −0.308 | −0.008 | −0.013 | 0.010 | 0.110 | 0.044 |
| +yz | 0.003 | −0.001 | 0.007 | 0.056 | −0.006 | 0.001 | 0.020 | 0.023 |
| −yz | −0.004 | 0.001 | −0.008 | −0.056 | 0.006 | −0.001 | 0.020 | 0.022 |
| +xz | 0.028 | 0.007 | 0.011 | −0.006 | 0.063 | 0.002 | 0.023 | 0.015 |
| −xz | −0.029 | −0.007 | −0.012 | 0.006 | −0.063 | −0.002 | 0.023 | 0.015 |
| +xy | 0.010 | 0.008 | −0.010 | 0.001 | 0.002 | 0.070 | 0.025 | 0.016 |
| −xy | −0.010 | −0.007 | 0.009 | −0.001 | −0.002 | −0.070 | 0.025 | 0.016 |

Each column of the stiffness is the difference between two such stresses over 0.012. So C₁₁ = (0.278 − (−0.293))/0.012 = 47.5 GPa. Making the matrix symmetric and giving it the relaxed structure's symmetry changes no entry by more than 0.1 GPa.

| C (GPa) | xx | yy | zz | yz | xz | xy |
| --- | --- | --- | --- | --- | --- | --- |
| xx | 47.5 | 22.0 | 21.6 | 0.6 | 4.8 | 1.6 |
| yy | 22.0 | 55.5 | 22.8 | −0.2 | 1.2 | 1.2 |
| zz | 21.6 | 22.8 | 50.0 | 1.2 | 1.9 | −1.5 |
| yz | 0.6 | −0.2 | 1.2 | 9.3 | −1.0 | 0.2 |
| xz | 4.8 | 1.2 | 1.9 | −1.0 | 10.5 | 0.3 |
| xy | 1.6 | 1.2 | −1.5 | 0.2 | 0.3 | 11.7 |

Its least eigenvalue is 8.4 GPa, so it resists every strain. Its inverse is the compliance S, and one over the sum of S's upper left nine entries is the static bulk modulus under even pressure, 30.7 GPa.

#### Grüneisen parameters

The force constants were calculated again in each of the twelve strained cells. A mode with eigenvector e and angular frequency ω then has γᵢ = −⟨e|∂D/∂εᵢ|e⟩/(2ω²) = −∂ln ω/∂εᵢ, where D is the dynamical matrix, and its volume parameter is the mean of γ along x, y and z. The optical modes at Γ are these. Modes within 0.005 THz share their mean. No separate long-range electric term is added to the phonons, so the splitting of longitudinal from transverse optical modes is missing at Γ and rough near it.

| Mode | THz | Mostly | γ xx | γ yy | γ zz | γ volume |
| --- | --- | --- | --- | --- | --- | --- |
| 4 | 0.63 | Tl 25% | −1.79 | −0.92 | −1.94 | −1.55 |
| 5 | 0.68 | Hg 25% | 0.60 | 0.80 | 0.53 | 0.64 |
| 6 | 0.72 | Hg 30% | 3.43 | 2.04 | 0.99 | 2.15 |
| 7 | 0.75 | Hg 26% | 0.47 | 0.53 | 2.09 | 1.03 |
| 8 | 0.80 | Tl 33% | 1.68 | −0.70 | 0.59 | 0.52 |
| 9 | 0.86 | Tl 37% | 0.23 | −1.68 | −0.04 | −0.50 |
| 10 | 0.91 | Tl 28% | 0.19 | −1.21 | −0.57 | −0.53 |
| 11 | 0.99 | Hg 42% | 0.57 | 0.72 | 0.96 | 0.75 |
| 12 | 1.03 | Au 39% | −0.91 | 0.43 | 0.75 | 0.09 |
| 13 | 1.05 | Hg 31% | 2.07 | 0.89 | 0.82 | 1.26 |
| 14 | 1.08 | Tl 32% | 0.81 | 0.28 | 0.05 | 0.38 |
| 15 | 1.10 | Hg 33% | 2.20 | 0.92 | 1.74 | 1.62 |
| 16 | 1.14 | Tl 29% | −1.00 | 0.45 | −0.49 | −0.35 |
| 17 | 1.19 | Tl 39% | 0.48 | 0.96 | 0.30 | 0.58 |
| 18 | 1.20 | Hg 43% | 1.48 | 1.59 | 1.03 | 1.36 |
| 19 | 1.25 | Rb 24% | 1.82 | 1.32 | 0.23 | 1.12 |
| 20 | 1.30 | Tl 31% | 1.52 | 0.80 | 0.89 | 1.07 |
| 21 | 1.31 | Hg 20% | 1.40 | 0.37 | 0.87 | 0.88 |
| 22 | 1.33 | Tl 29% | 0.58 | 1.00 | 1.53 | 1.04 |
| 23 | 1.38 | Hg 46% | 1.44 | 1.90 | 0.50 | 1.28 |
| 24 | 1.41 | Hg 29% | 2.38 | 0.62 | 1.05 | 1.35 |
| 25 | 1.43 | Hg 44% | 0.89 | 0.38 | 1.06 | 0.78 |
| 26 | 1.49 | Hg 27% | 0.32 | 0.54 | 0.47 | 0.44 |
| 27 | 1.52 | Au 32% | 0.37 | 0.81 | 0.72 | 0.63 |
| 28 | 1.55 | Au 24% | 1.42 | 1.08 | 0.85 | 1.12 |
| 29 | 1.56 | Tl 22% | 0.94 | 1.42 | 1.18 | 1.18 |
| 30 | 1.58 | Hg 33% | 1.33 | 0.33 | 1.31 | 0.99 |
| 31 | 1.62 | Tl 30% | 0.34 | 0.52 | 0.29 | 0.38 |
| 32 | 1.68 | Hg 34% | 1.36 | 1.87 | 0.63 | 1.29 |
| 33 | 1.69 | Hg 28% | 1.23 | 0.74 | 0.55 | 0.84 |
| 34 | 1.73 | Tl 27% | −0.16 | 0.75 | 1.76 | 0.78 |
| 35 | 1.76 | Tl 28% | 0.83 | 1.25 | 1.00 | 1.03 |
| 36 | 1.79 | Hg 24% | 0.65 | 0.25 | 0.39 | 0.43 |
| 37 | 1.84 | Rb 23% | 1.87 | 1.44 | 1.06 | 1.46 |
| 38 | 1.86 | Au 33% | 1.11 | 0.95 | 1.18 | 1.08 |
| 39 | 1.91 | Rb 28% | 1.10 | 0.78 | 0.94 | 0.94 |
| 40 | 1.93 | Hg 29% | 0.61 | 0.87 | 0.29 | 0.59 |
| 41 | 1.94 | Rb 23% | −0.36 | 0.53 | 0.04 | 0.07 |
| 42 | 1.96 | Hg 40% | 0.47 | 1.79 | 0.93 | 1.06 |
| 43 | 2.03 | Rb 31% | 1.51 | 1.10 | 1.41 | 1.34 |
| 44 | 2.05 | Rb 24% | 1.03 | 0.94 | 1.23 | 1.07 |
| 45 | 2.10 | Hg 21% | 0.06 | 0.90 | 1.39 | 0.78 |
| 46 | 2.11 | Au 20% | 0.49 | 1.40 | 1.16 | 1.02 |
| 47 | 2.14 | Hg 31% | 0.66 | 1.36 | 1.47 | 1.16 |
| 48 | 2.17 | Au 27% | 0.62 | 1.34 | 1.94 | 1.30 |
| 49 | 2.19 | Rb 40% | 1.49 | 2.39 | 1.98 | 1.96 |
| 50 | 2.22 | Rb 25% | −0.08 | 0.61 | 1.40 | 0.64 |
| 51 | 2.28 | Rb 26% | 1.11 | 1.76 | 1.17 | 1.34 |
| 52 | 2.31 | Au 25% | 1.12 | 1.04 | 0.98 | 1.05 |
| 53 | 2.37 | F 27% | 0.93 | 0.68 | 1.67 | 1.09 |
| 54 | 2.44 | F 26% | 0.86 | 1.37 | 2.12 | 1.45 |
| 55 | 2.44 | F 21% | 0.94 | 0.65 | 1.00 | 0.86 |
| 56 | 2.47 | F 30% | 2.01 | 1.69 | 2.75 | 2.15 |
| 57 | 2.52 | Au 26% | 1.17 | 1.54 | 1.56 | 1.42 |
| 58 | 2.52 | Au 32% | 0.94 | 1.53 | 1.62 | 1.36 |
| 59 | 2.57 | Hg 30% | 0.79 | 1.56 | 1.30 | 1.21 |
| 60 | 2.60 | Au 29% | 1.16 | 1.10 | 0.68 | 0.98 |
| 61 | 2.65 | Rb 31% | 0.97 | 1.20 | 1.93 | 1.37 |
| 62 | 2.68 | Rb 27% | 1.24 | 1.69 | 1.25 | 1.40 |
| 63 | 2.69 | Rb 30% | 0.96 | 1.04 | 1.27 | 1.09 |
| 64 | 2.72 | F 32% | 0.78 | 1.00 | 2.10 | 1.30 |
| 65 | 2.77 | Rb 24% | 0.96 | 1.09 | 1.63 | 1.23 |
| 66 | 2.81 | F 27% | 0.63 | 0.82 | 0.74 | 0.73 |
| 67 | 2.83 | Rb 35% | 1.01 | 1.50 | 2.12 | 1.55 |
| 68 | 2.87 | F 30% | 0.80 | 1.28 | 1.44 | 1.17 |
| 69 | 2.92 | Rb 25% | 1.33 | 1.15 | 1.04 | 1.17 |
| 70 | 2.96 | F 36% | 1.28 | 0.94 | 1.21 | 1.14 |
| 71 | 2.99 | F 35% | 0.62 | 1.16 | 1.91 | 1.23 |
| 72 | 3.02 | F 33% | 1.56 | 1.75 | 1.58 | 1.63 |
| 73 | 3.09 | F 34% | 1.31 | 1.16 | 1.39 | 1.29 |
| 74 | 3.14 | F 30% | 1.23 | 1.41 | 1.39 | 1.34 |
| 75 | 3.16 | F 56% | 1.61 | 1.82 | 1.72 | 1.71 |
| 76 | 3.18 | F 46% | 1.21 | 1.14 | 1.02 | 1.12 |
| 77 | 3.22 | F 31% | 1.09 | 1.13 | 1.71 | 1.31 |
| 78 | 3.24 | F 36% | 0.89 | 0.54 | 1.35 | 0.93 |
| 79 | 3.25 | F 38% | 1.61 | 1.51 | 1.20 | 1.44 |
| 80 | 3.31 | F 48% | 0.81 | 1.70 | 1.74 | 1.42 |
| 81 | 3.33 | K 39% | 1.34 | 1.51 | 1.46 | 1.44 |
| 82 | 3.37 | Rb 29% | 1.14 | 1.15 | 1.84 | 1.38 |
| 83 | 3.39 | F 28% | 1.45 | 1.14 | 1.34 | 1.31 |
| 84 | 3.44 | F 30% | 1.42 | 1.03 | 1.27 | 1.24 |
| 85 | 3.49 | F 46% | 0.87 | 1.41 | 1.38 | 1.22 |
| 86 | 3.52 | F 33% | 1.20 | 1.62 | 1.37 | 1.40 |
| 87 | 3.58 | F 41% | 1.05 | 1.45 | 1.24 | 1.25 |
| 88 | 3.62 | F 30% | 1.02 | 1.15 | 1.58 | 1.25 |
| 89 | 3.67 | F 50% | 2.43 | 1.35 | 1.90 | 1.89 |
| 90 | 3.71 | F 44% | 1.54 | 1.44 | 1.64 | 1.54 |
| 91 | 3.79 | F 51% | −0.23 | 0.00 | 0.88 | 0.22 |
| 92 | 3.82 | F 38% | 1.99 | 1.86 | 1.56 | 1.80 |
| 93 | 3.89 | F 46% | 1.27 | 1.23 | 1.38 | 1.29 |
| 94 | 3.94 | F 31% | 1.81 | 1.58 | 1.68 | 1.69 |
| 95 | 3.97 | F 54% | 0.86 | 0.67 | 1.25 | 0.93 |
| 96 | 4.01 | F 60% | 1.47 | 0.94 | 1.80 | 1.40 |
| 97 | 4.05 | F 51% | 1.18 | 1.97 | 2.47 | 1.87 |
| 98 | 4.10 | Au 30% | 0.52 | 0.87 | 0.98 | 0.79 |
| 99 | 4.14 | F 52% | 1.48 | 1.16 | 1.74 | 1.46 |
| 100 | 4.23 | F 55% | 2.15 | 1.35 | 1.80 | 1.77 |
| 101 | 4.28 | F 44% | 1.58 | 1.47 | 1.41 | 1.49 |
| 102 | 4.32 | F 44% | 0.42 | 0.73 | 1.19 | 0.78 |
| 103 | 4.35 | F 51% | 0.17 | 0.22 | 0.48 | 0.29 |
| 104 | 4.38 | F 65% | 1.00 | 0.48 | 1.27 | 0.92 |
| 105 | 4.46 | F 59% | 0.35 | 0.90 | 1.57 | 0.94 |
| 106 | 4.48 | F 52% | 0.95 | 1.00 | 1.16 | 1.03 |
| 107 | 4.51 | F 43% | 0.98 | 1.11 | 1.25 | 1.11 |
| 108 | 4.59 | F 70% | 0.78 | 1.09 | 1.31 | 1.06 |
| 109 | 4.66 | F 67% | 1.22 | 0.84 | 1.17 | 1.07 |
| 110 | 4.67 | Au 37% | 1.81 | 1.20 | 1.30 | 1.44 |
| 111 | 4.73 | F 66% | 0.99 | 0.98 | 1.36 | 1.11 |
| 112 | 4.80 | F 63% | 1.19 | 1.30 | 1.41 | 1.30 |
| 113 | 4.84 | F 57% | 1.22 | 1.48 | 0.93 | 1.21 |
| 114 | 4.96 | F 50% | 1.08 | 1.16 | 0.84 | 1.03 |
| 115 | 4.97 | F 79% | 1.21 | 1.31 | 1.33 | 1.29 |
| 116 | 5.00 | F 69% | 0.66 | 0.90 | 0.90 | 0.82 |
| 117 | 5.11 | F 72% | 1.58 | 1.09 | 0.99 | 1.22 |
| 118 | 5.14 | F 51% | 1.19 | 1.05 | 1.11 | 1.12 |
| 119 | 5.16 | F 51% | 1.70 | 0.99 | 0.88 | 1.19 |
| 120 | 5.20 | F 81% | 1.21 | 0.31 | 0.45 | 0.65 |
| 121 | 5.27 | F 64% | 0.85 | 0.78 | 0.67 | 0.77 |
| 122 | 5.30 | F 70% | 1.33 | 1.13 | 0.96 | 1.14 |
| 123 | 5.31 | F 66% | 1.38 | 1.04 | 0.80 | 1.07 |
| 124 | 5.35 | F 65% | 1.22 | 1.02 | 0.95 | 1.06 |
| 125 | 5.40 | F 71% | 0.86 | 0.79 | 1.14 | 0.93 |
| 126 | 5.44 | F 51% | 0.80 | 0.66 | 0.83 | 0.76 |
| 127 | 5.47 | F 42% | 1.49 | 1.09 | 0.87 | 1.15 |
| 128 | 5.59 | F 70% | 1.15 | 0.70 | 0.87 | 0.91 |
| 129 | 5.64 | F 82% | 1.29 | 0.71 | 0.88 | 0.96 |
| 130 | 5.69 | F 77% | 0.80 | 0.99 | 0.98 | 0.92 |
| 131 | 5.83 | F 79% | 0.56 | 0.86 | 1.02 | 0.81 |
| 132 | 5.87 | F 70% | 0.90 | 0.94 | 1.11 | 0.98 |
| 133 | 5.93 | F 87% | 0.84 | 1.23 | 0.75 | 0.94 |
| 134 | 5.97 | F 76% | 0.82 | 0.69 | 1.07 | 0.86 |
| 135 | 6.04 | F 89% | 0.32 | 1.17 | 0.93 | 0.81 |
| 136 | 6.08 | F 85% | 0.20 | 1.35 | 0.92 | 0.82 |
| 137 | 6.14 | F 85% | 1.04 | 1.22 | 0.64 | 0.97 |
| 138 | 6.22 | F 84% | 1.02 | 1.18 | 1.20 | 1.13 |
| 139 | 6.31 | F 89% | 0.96 | 1.28 | 1.10 | 1.11 |
| 140 | 6.38 | F 85% | 1.05 | 1.61 | 1.07 | 1.24 |
| 141 | 6.42 | F 83% | 1.21 | 1.53 | 0.99 | 1.24 |
| 142 | 6.64 | F 88% | 1.53 | 1.24 | 1.49 | 1.42 |
| 143 | 6.69 | F 83% | 1.45 | 1.18 | 1.08 | 1.24 |
| 144 | 6.71 | F 87% | 1.19 | 1.44 | 0.80 | 1.14 |
| 145 | 6.75 | F 87% | 1.26 | 1.72 | 1.09 | 1.35 |
| 146 | 6.88 | F 81% | 2.12 | 1.40 | 0.88 | 1.46 |
| 147 | 6.91 | F 83% | 1.48 | 0.80 | 1.12 | 1.13 |
| 148 | 6.98 | F 78% | 0.84 | 1.12 | 0.93 | 0.96 |
| 149 | 7.05 | F 83% | 1.28 | 1.23 | 0.76 | 1.09 |
| 150 | 7.11 | F 87% | 1.30 | 1.40 | 1.40 | 1.37 |
| 151 | 7.16 | F 87% | 1.76 | 1.37 | 1.16 | 1.43 |
| 152 | 7.21 | F 82% | 1.92 | 1.62 | 2.39 | 1.98 |
| 153 | 7.36 | F 89% | 0.68 | 1.11 | 0.70 | 0.83 |
| 154 | 7.44 | F 88% | 1.48 | 1.88 | 1.31 | 1.56 |
| 155 | 7.52 | F 88% | 1.15 | 0.96 | 0.82 | 0.98 |
| 156 | 7.66 | F 92% | 0.66 | 1.33 | 0.86 | 0.95 |
| 157 | 7.70 | F 83% | 1.13 | 1.26 | 1.26 | 1.22 |
| 158 | 7.76 | F 75% | 1.56 | 1.06 | 0.76 | 1.13 |
| 159 | 7.98 | F 87% | 0.80 | 0.82 | 0.73 | 0.79 |
| 160 | 8.09 | F 92% | 0.82 | 0.22 | 0.19 | 0.41 |
| 161 | 8.29 | F 90% | −0.08 | 0.20 | 0.68 | 0.27 |
| 162 | 8.58 | F 93% | 1.06 | 0.42 | 0.54 | 0.67 |
| 163 | 8.74 | F 97% | 0.73 | 0.56 | 0.39 | 0.56 |
| 164 | 8.91 | F 91% | 1.20 | 1.29 | 0.63 | 1.04 |
| 165 | 9.11 | F 99% | 1.23 | 0.66 | 1.18 | 1.02 |
| 166 | 9.23 | F 97% | 0.77 | 0.71 | 0.74 | 0.74 |
| 167 | 9.42 | F 95% | 0.79 | 1.02 | 1.07 | 0.96 |
| 168 | 9.68 | F 92% | 0.34 | 0.51 | −0.05 | 0.26 |
| 169 | 9.76 | F 96% | 0.48 | 0.60 | 0.60 | 0.56 |
| 170 | 9.92 | F 92% | 0.48 | 0.97 | 0.34 | 0.60 |
| 171 | 9.96 | F 93% | 0.42 | 0.36 | 0.91 | 0.57 |
| 172 | 10.22 | F 94% | 0.17 | 0.84 | 0.66 | 0.56 |
| 173 | 10.31 | F 97% | 0.83 | 0.76 | 0.98 | 0.86 |
| 174 | 10.48 | F 93% | 0.92 | 0.74 | 1.35 | 1.00 |
| 175 | 10.57 | F 94% | 0.33 | 1.65 | 0.59 | 0.86 |
| 176 | 10.60 | F 93% | 1.21 | 1.22 | 1.66 | 1.36 |
| 177 | 10.91 | F 91% | 0.35 | −0.11 | 0.36 | 0.20 |
| 178 | 11.05 | F 93% | −0.25 | −0.03 | 0.61 | 0.11 |
| 179 | 11.06 | F 91% | 0.31 | 0.67 | 0.89 | 0.62 |
| 180 | 11.15 | F 93% | 0.42 | 0.72 | 0.81 | 0.65 |
| 181 | 11.35 | F 92% | 0.13 | 0.40 | 0.82 | 0.45 |
| 182 | 11.56 | F 92% | 0.74 | 0.51 | 0.81 | 0.69 |
| 183 | 11.58 | F 91% | 0.59 | 0.65 | 0.81 | 0.68 |
| 184 | 11.89 | F 91% | 0.17 | 0.54 | 0.61 | 0.44 |
| 185 | 12.02 | F 91% | 0.56 | 0.49 | 0.55 | 0.54 |
| 186 | 12.14 | F 90% | 0.16 | 0.35 | 0.70 | 0.40 |
| 187 | 12.31 | F 91% | 0.65 | 0.50 | 0.58 | 0.58 |
| 188 | 12.66 | F 89% | 0.60 | 0.26 | 0.43 | 0.43 |
| 189 | 13.10 | F 91% | 0.39 | 0.40 | 0.70 | 0.50 |
| 190 | 13.65 | F 89% | 0.87 | 1.11 | 1.18 | 1.05 |
| 191 | 14.21 | F 99% | 0.43 | 0.34 | 0.48 | 0.42 |
| 192 | 14.54 | F 98% | 0.82 | 0.62 | 0.85 | 0.76 |

Over the whole mesh, with the branches numbered by frequency at each wave vector:

| Branch | Range (THz) | Mean γ | Its standard deviation | Heat capacity at 300 K (k) | Mostly |
| --- | --- | --- | --- | --- | --- |
| 1 | 0.14 to 0.62 | 0.32 | 0.96 | 0.999 | Hg 28% |
| 2 | 0.16 to 0.66 | 0.66 | 1.00 | 0.999 | Hg 28% |
| 3 | 0.29 to 0.72 | 0.85 | 1.17 | 0.999 | Hg 31% |
| 4 | 0.50 to 0.77 | 0.56 | 0.92 | 0.999 | Hg 28% |
| 5 | 0.60 to 0.81 | 0.88 | 0.87 | 0.999 | Hg 30% |
| 6 | 0.68 to 0.86 | 0.92 | 0.65 | 0.999 | Hg 32% |
| 7 | 0.74 to 0.91 | 0.62 | 0.58 | 0.998 | Hg 30% |
| 8 | 0.81 to 0.94 | 0.60 | 0.60 | 0.998 | Hg 30% |
| 9 | 0.85 to 0.99 | 0.40 | 0.42 | 0.998 | Hg 28% |
| 10 | 0.92 to 1.02 | 0.46 | 0.41 | 0.998 | Hg 28% |
| 11 | 0.95 to 1.04 | 0.46 | 0.36 | 0.998 | Hg 28% |
| 12 | 0.99 to 1.08 | 0.42 | 0.38 | 0.998 | Hg 28% |
| 13 | 1.03 to 1.12 | 0.59 | 0.41 | 0.998 | Hg 28% |
| 14 | 1.07 to 1.16 | 0.48 | 0.35 | 0.997 | Tl 27% |
| 15 | 1.10 to 1.17 | 0.52 | 0.34 | 0.997 | Hg 27% |
| 16 | 1.12 to 1.19 | 0.54 | 0.39 | 0.997 | Tl 27% |
| 17 | 1.17 to 1.23 | 0.70 | 0.45 | 0.997 | Tl 26% |
| 18 | 1.19 to 1.26 | 0.87 | 0.45 | 0.997 | Hg 27% |
| 19 | 1.21 to 1.29 | 0.85 | 0.33 | 0.997 | Hg 29% |
| 20 | 1.26 to 1.32 | 0.86 | 0.32 | 0.996 | Hg 27% |
| 21 | 1.28 to 1.36 | 0.86 | 0.29 | 0.996 | Hg 28% |
| 22 | 1.32 to 1.39 | 0.87 | 0.33 | 0.996 | Hg 30% |
| 23 | 1.36 to 1.41 | 0.82 | 0.35 | 0.996 | Hg 30% |
| 24 | 1.39 to 1.45 | 0.82 | 0.33 | 0.996 | Hg 30% |
| 25 | 1.42 to 1.49 | 0.76 | 0.30 | 0.996 | Hg 28% |
| 26 | 1.46 to 1.51 | 0.78 | 0.28 | 0.995 | Hg 28% |
| 27 | 1.48 to 1.55 | 0.83 | 0.24 | 0.995 | Hg 28% |
| 28 | 1.51 to 1.57 | 0.83 | 0.25 | 0.995 | Hg 25% |
| 29 | 1.55 to 1.61 | 0.95 | 0.23 | 0.995 | Hg 25% |
| 30 | 1.57 to 1.64 | 0.94 | 0.23 | 0.995 | Hg 26% |
| 31 | 1.59 to 1.68 | 0.90 | 0.26 | 0.994 | Hg 26% |
| 32 | 1.63 to 1.70 | 0.92 | 0.30 | 0.994 | Tl 24% |
| 33 | 1.66 to 1.73 | 0.92 | 0.26 | 0.994 | Tl 24% |
| 34 | 1.70 to 1.75 | 0.94 | 0.21 | 0.994 | Tl 23% |
| 35 | 1.73 to 1.78 | 0.97 | 0.24 | 0.993 | Hg 22% |
| 36 | 1.75 to 1.81 | 0.83 | 0.26 | 0.993 | Tl 23% |
| 37 | 1.78 to 1.84 | 0.90 | 0.26 | 0.993 | Hg 22% |
| 38 | 1.82 to 1.88 | 0.88 | 0.25 | 0.993 | Tl 20% |
| 39 | 1.85 to 1.91 | 0.92 | 0.27 | 0.993 | Tl 21% |
| 40 | 1.88 to 1.95 | 0.87 | 0.23 | 0.992 | Hg 21% |
| 41 | 1.90 to 1.97 | 0.87 | 0.26 | 0.992 | Tl 21% |
| 42 | 1.93 to 1.99 | 0.88 | 0.26 | 0.992 | Hg 22% |
| 43 | 1.95 to 2.03 | 0.91 | 0.27 | 0.992 | Rb 22% |
| 44 | 1.99 to 2.07 | 0.86 | 0.27 | 0.991 | Rb 22% |
| 45 | 2.02 to 2.10 | 0.92 | 0.22 | 0.991 | Au 24% |
| 46 | 2.05 to 2.12 | 1.03 | 0.20 | 0.991 | Au 26% |
| 47 | 2.08 to 2.16 | 1.11 | 0.21 | 0.991 | Au 23% |
| 48 | 2.10 to 2.18 | 1.18 | 0.21 | 0.990 | Rb 24% |
| 49 | 2.13 to 2.22 | 1.16 | 0.26 | 0.990 | Rb 25% |
| 50 | 2.18 to 2.26 | 1.15 | 0.24 | 0.990 | Rb 24% |
| 51 | 2.23 to 2.30 | 1.17 | 0.19 | 0.989 | Rb 22% |
| 52 | 2.28 to 2.33 | 1.09 | 0.25 | 0.989 | Rb 21% |
| 53 | 2.30 to 2.39 | 1.21 | 0.21 | 0.988 | Rb 21% |
| 54 | 2.32 to 2.43 | 1.28 | 0.20 | 0.988 | Rb 21% |
| 55 | 2.35 to 2.46 | 1.26 | 0.26 | 0.988 | F 21% |
| 56 | 2.38 to 2.49 | 1.30 | 0.24 | 0.987 | F 21% |
| 57 | 2.40 to 2.53 | 1.33 | 0.21 | 0.987 | F 22% |
| 58 | 2.46 to 2.55 | 1.36 | 0.22 | 0.987 | F 22% |
| 59 | 2.50 to 2.59 | 1.29 | 0.22 | 0.986 | Rb 23% |
| 60 | 2.54 to 2.63 | 1.30 | 0.18 | 0.986 | F 21% |
| 61 | 2.57 to 2.66 | 1.30 | 0.18 | 0.985 | F 23% |
| 62 | 2.61 to 2.69 | 1.34 | 0.18 | 0.985 | F 23% |
| 63 | 2.67 to 2.73 | 1.33 | 0.16 | 0.985 | F 24% |
| 64 | 2.71 to 2.78 | 1.20 | 0.20 | 0.984 | F 28% |
| 65 | 2.74 to 2.80 | 1.18 | 0.20 | 0.984 | F 29% |
| 66 | 2.77 to 2.83 | 1.18 | 0.23 | 0.983 | F 29% |
| 67 | 2.81 to 2.87 | 1.27 | 0.21 | 0.983 | F 32% |
| 68 | 2.84 to 2.91 | 1.28 | 0.21 | 0.983 | F 32% |
| 69 | 2.88 to 2.94 | 1.23 | 0.22 | 0.982 | F 34% |
| 70 | 2.91 to 2.98 | 1.27 | 0.19 | 0.982 | F 34% |
| 71 | 2.94 to 3.01 | 1.25 | 0.23 | 0.981 | F 30% |
| 72 | 2.98 to 3.05 | 1.23 | 0.21 | 0.981 | F 31% |
| 73 | 3.01 to 3.09 | 1.24 | 0.16 | 0.980 | F 32% |
| 74 | 3.06 to 3.14 | 1.37 | 0.21 | 0.980 | F 37% |
| 75 | 3.10 to 3.19 | 1.23 | 0.18 | 0.979 | F 36% |
| 76 | 3.15 to 3.21 | 1.24 | 0.17 | 0.979 | F 38% |
| 77 | 3.20 to 3.25 | 1.27 | 0.22 | 0.978 | F 41% |
| 78 | 3.21 to 3.27 | 1.27 | 0.21 | 0.978 | F 38% |
| 79 | 3.24 to 3.30 | 1.19 | 0.20 | 0.977 | F 41% |
| 80 | 3.28 to 3.33 | 1.32 | 0.20 | 0.977 | F 40% |
| 81 | 3.32 to 3.37 | 1.30 | 0.19 | 0.977 | F 36% |
| 82 | 3.34 to 3.41 | 1.33 | 0.21 | 0.976 | F 33% |
| 83 | 3.38 to 3.45 | 1.42 | 0.19 | 0.975 | F 37% |
| 84 | 3.42 to 3.49 | 1.46 | 0.18 | 0.975 | F 37% |
| 85 | 3.47 to 3.54 | 1.40 | 0.19 | 0.974 | F 38% |
| 86 | 3.51 to 3.60 | 1.40 | 0.17 | 0.974 | F 38% |
| 87 | 3.55 to 3.62 | 1.37 | 0.15 | 0.973 | F 37% |
| 88 | 3.58 to 3.68 | 1.37 | 0.17 | 0.972 | F 36% |
| 89 | 3.62 to 3.71 | 1.44 | 0.19 | 0.972 | F 41% |
| 90 | 3.68 to 3.77 | 1.37 | 0.14 | 0.971 | F 42% |
| 91 | 3.73 to 3.82 | 1.25 | 0.25 | 0.970 | F 44% |
| 92 | 3.79 to 3.87 | 1.33 | 0.25 | 0.969 | F 44% |
| 93 | 3.85 to 3.90 | 1.32 | 0.21 | 0.969 | F 45% |
| 94 | 3.89 to 3.98 | 1.21 | 0.17 | 0.968 | F 44% |
| 95 | 3.95 to 4.01 | 1.36 | 0.23 | 0.967 | F 45% |
| 96 | 3.98 to 4.05 | 1.29 | 0.18 | 0.966 | F 45% |
| 97 | 4.03 to 4.09 | 1.42 | 0.18 | 0.966 | F 46% |
| 98 | 4.08 to 4.14 | 1.53 | 0.27 | 0.965 | F 47% |
| 99 | 4.11 to 4.20 | 1.39 | 0.16 | 0.964 | F 52% |
| 100 | 4.20 to 4.26 | 1.42 | 0.20 | 0.963 | F 50% |
| 101 | 4.23 to 4.31 | 1.24 | 0.30 | 0.962 | F 46% |
| 102 | 4.27 to 4.35 | 1.10 | 0.37 | 0.961 | F 50% |
| 103 | 4.31 to 4.39 | 0.96 | 0.28 | 0.960 | F 50% |
| 104 | 4.36 to 4.42 | 0.90 | 0.33 | 0.960 | F 50% |
| 105 | 4.41 to 4.49 | 0.91 | 0.28 | 0.959 | F 51% |
| 106 | 4.45 to 4.55 | 0.88 | 0.23 | 0.958 | F 46% |
| 107 | 4.50 to 4.57 | 0.99 | 0.21 | 0.957 | F 55% |
| 108 | 4.54 to 4.64 | 1.16 | 0.16 | 0.956 | F 56% |
| 109 | 4.58 to 4.68 | 1.13 | 0.22 | 0.955 | F 52% |
| 110 | 4.64 to 4.73 | 1.07 | 0.21 | 0.954 | F 62% |
| 111 | 4.69 to 4.77 | 1.16 | 0.21 | 0.954 | F 65% |
| 112 | 4.72 to 4.82 | 1.29 | 0.13 | 0.953 | F 60% |
| 113 | 4.77 to 4.88 | 1.31 | 0.13 | 0.952 | F 60% |
| 114 | 4.81 to 4.96 | 1.17 | 0.13 | 0.950 | F 54% |
| 115 | 4.91 to 4.99 | 1.05 | 0.15 | 0.949 | F 62% |
| 116 | 4.95 to 5.04 | 1.15 | 0.23 | 0.948 | F 67% |
| 117 | 5.05 to 5.13 | 1.18 | 0.12 | 0.947 | F 65% |
| 118 | 5.09 to 5.15 | 1.08 | 0.14 | 0.946 | F 57% |
| 119 | 5.14 to 5.18 | 1.25 | 0.14 | 0.945 | F 65% |
| 120 | 5.17 to 5.24 | 1.09 | 0.18 | 0.944 | F 65% |
| 121 | 5.21 to 5.29 | 1.10 | 0.13 | 0.943 | F 64% |
| 122 | 5.27 to 5.34 | 1.08 | 0.14 | 0.942 | F 65% |
| 123 | 5.31 to 5.40 | 0.98 | 0.14 | 0.941 | F 62% |
| 124 | 5.35 to 5.42 | 1.02 | 0.14 | 0.940 | F 70% |
| 125 | 5.38 to 5.47 | 1.04 | 0.13 | 0.940 | F 61% |
| 126 | 5.42 to 5.53 | 0.80 | 0.16 | 0.939 | F 64% |
| 127 | 5.47 to 5.60 | 0.85 | 0.19 | 0.937 | F 65% |
| 128 | 5.54 to 5.63 | 0.77 | 0.13 | 0.936 | F 79% |
| 129 | 5.64 to 5.71 | 0.76 | 0.09 | 0.934 | F 78% |
| 130 | 5.70 to 5.80 | 0.83 | 0.14 | 0.932 | F 77% |
| 131 | 5.80 to 5.88 | 0.89 | 0.17 | 0.930 | F 79% |
| 132 | 5.87 to 5.91 | 0.99 | 0.12 | 0.929 | F 76% |
| 133 | 5.89 to 5.98 | 0.95 | 0.12 | 0.928 | F 78% |
| 134 | 5.95 to 6.01 | 0.87 | 0.13 | 0.927 | F 82% |
| 135 | 6.03 to 6.14 | 0.98 | 0.13 | 0.925 | F 83% |
| 136 | 6.06 to 6.19 | 0.95 | 0.14 | 0.924 | F 83% |
| 137 | 6.13 to 6.22 | 0.98 | 0.10 | 0.922 | F 86% |
| 138 | 6.21 to 6.28 | 1.03 | 0.15 | 0.921 | F 88% |
| 139 | 6.26 to 6.34 | 1.15 | 0.16 | 0.919 | F 83% |
| 140 | 6.31 to 6.39 | 1.12 | 0.13 | 0.918 | F 86% |
| 141 | 6.39 to 6.46 | 1.25 | 0.09 | 0.917 | F 87% |
| 142 | 6.59 to 6.65 | 1.33 | 0.07 | 0.911 | F 86% |
| 143 | 6.64 to 6.71 | 1.27 | 0.08 | 0.910 | F 87% |
| 144 | 6.67 to 6.78 | 1.19 | 0.14 | 0.909 | F 87% |
| 145 | 6.73 to 6.84 | 1.24 | 0.16 | 0.907 | F 85% |
| 146 | 6.81 to 6.90 | 1.09 | 0.14 | 0.906 | F 83% |
| 147 | 6.87 to 6.97 | 1.16 | 0.14 | 0.904 | F 82% |
| 148 | 6.93 to 7.03 | 1.31 | 0.20 | 0.902 | F 85% |
| 149 | 7.01 to 7.08 | 1.30 | 0.15 | 0.901 | F 85% |
| 150 | 7.03 to 7.16 | 1.37 | 0.16 | 0.899 | F 84% |
| 151 | 7.14 to 7.21 | 1.44 | 0.27 | 0.897 | F 85% |
| 152 | 7.21 to 7.32 | 1.78 | 0.19 | 0.895 | F 82% |
| 153 | 7.35 to 7.42 | 0.88 | 0.07 | 0.892 | F 88% |
| 154 | 7.43 to 7.50 | 1.38 | 0.09 | 0.889 | F 83% |
| 155 | 7.48 to 7.59 | 1.13 | 0.12 | 0.887 | F 89% |
| 156 | 7.58 to 7.69 | 1.03 | 0.20 | 0.884 | F 87% |
| 157 | 7.70 to 7.76 | 0.99 | 0.14 | 0.882 | F 85% |
| 158 | 7.76 to 7.84 | 0.87 | 0.09 | 0.879 | F 83% |
| 159 | 7.88 to 8.05 | 0.71 | 0.19 | 0.874 | F 88% |
| 160 | 8.07 to 8.18 | 0.51 | 0.08 | 0.871 | F 88% |
| 161 | 8.27 to 8.39 | 0.47 | 0.22 | 0.865 | F 87% |
| 162 | 8.53 to 8.60 | 0.65 | 0.03 | 0.857 | F 93% |
| 163 | 8.68 to 8.74 | 0.71 | 0.11 | 0.853 | F 93% |
| 164 | 8.91 to 9.11 | 0.99 | 0.03 | 0.843 | F 91% |
| 165 | 9.12 to 9.37 | 0.84 | 0.10 | 0.835 | F 97% |
| 166 | 9.22 to 9.44 | 0.78 | 0.06 | 0.834 | F 97% |
| 167 | 9.37 to 9.56 | 0.89 | 0.10 | 0.829 | F 96% |
| 168 | 9.58 to 9.70 | 0.27 | 0.10 | 0.823 | F 93% |
| 169 | 9.72 to 9.76 | 0.63 | 0.06 | 0.820 | F 94% |
| 170 | 9.80 to 9.94 | 0.64 | 0.04 | 0.816 | F 94% |
| 171 | 9.98 to 10.08 | 0.67 | 0.11 | 0.810 | F 94% |
| 172 | 10.17 to 10.22 | 0.57 | 0.03 | 0.805 | F 94% |
| 173 | 10.23 to 10.37 | 0.82 | 0.04 | 0.802 | F 96% |
| 174 | 10.48 to 10.60 | 0.93 | 0.10 | 0.793 | F 93% |
| 175 | 10.56 to 10.67 | 1.23 | 0.15 | 0.791 | F 94% |
| 176 | 10.60 to 10.78 | 0.92 | 0.17 | 0.789 | F 94% |
| 177 | 10.91 to 10.95 | −0.10 | 0.20 | 0.780 | F 92% |
| 178 | 10.99 to 11.05 | 0.49 | 0.18 | 0.777 | F 92% |
| 179 | 11.00 to 11.10 | 0.50 | 0.12 | 0.775 | F 92% |
| 180 | 11.11 to 11.22 | 0.56 | 0.03 | 0.772 | F 92% |
| 181 | 11.26 to 11.35 | 0.50 | 0.06 | 0.767 | F 92% |
| 182 | 11.38 to 11.55 | 0.65 | 0.02 | 0.761 | F 91% |
| 183 | 11.50 to 11.62 | 0.66 | 0.03 | 0.758 | F 92% |
| 184 | 11.70 to 11.89 | 0.55 | 0.07 | 0.750 | F 90% |
| 185 | 11.83 to 12.03 | 0.40 | 0.07 | 0.745 | F 90% |
| 186 | 11.99 to 12.22 | 0.53 | 0.08 | 0.738 | F 91% |
| 187 | 12.14 to 12.32 | 0.56 | 0.06 | 0.734 | F 91% |
| 188 | 12.51 to 12.70 | 0.50 | 0.06 | 0.720 | F 90% |
| 189 | 12.78 to 13.09 | 0.49 | 0.02 | 0.709 | F 89% |
| 190 | 13.53 to 13.68 | 1.07 | 0.03 | 0.684 | F 89% |
| 191 | 14.21 to 14.29 | 0.43 | 0.01 | 0.660 | F 99% |
| 192 | 14.53 to 14.54 | 0.76 | 0.00 | 0.649 | F 99% |

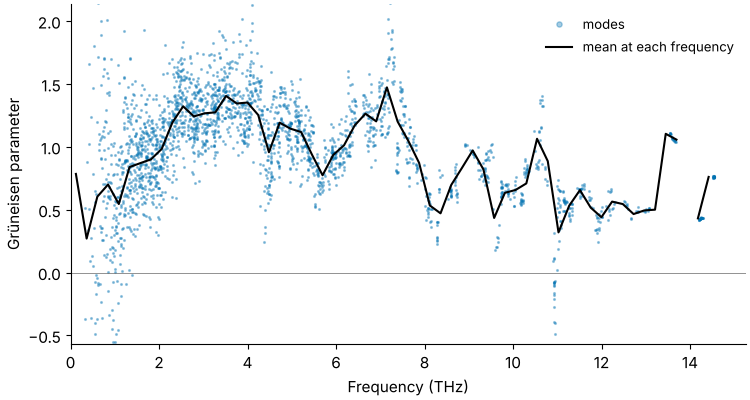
The volume Grüneisen parameters of 2,500 modes of S73 picked at random from the mesh, of which 24 lie outside the plot. A positive one softens as the crystal swells. Modes with a negative one hold 1.8% of the heat capacity at 300 K.

#### Expansion to first order

Warming at a fixed cell builds up a thermal pressure, positive in compression, whose slope with temperature is Σ c·γᵢ/V over the modes, where c is a mode's heat capacity. Letting the cell yield turns that into α = S·Σ c·γ/V. At 300 K, Cv = 2.8004 k per atom and V = 19.221 Å³ per atom, so Cv/V = 2.0115 MPa/K.

| Direction | γ, weighted by heat capacity | Thermal pressure's slope (MPa/K) | α (10⁻⁶/K) |
| --- | --- | --- | --- |
| xx | 0.930 | 1.872 | 17.80 |
| yy | 1.022 | 2.056 | 18.91 |
| zz | 1.051 | 2.114 | 26.07 |
| yz | 0.017 | 0.034 | −0.14 |
| xz | 0.111 | 0.223 | 5.71 |
| xy | 0.073 | 0.148 | 11.43 |

The first three add up to a volume coefficient of 62.8×10⁻⁶/K, and the shears are engineering strains. The tensor's principal values are 12.3, 23.1, 27.4×10⁻⁶/K. Zero-point motion alone swells the static cell by 0.73% in volume. The heat capacity at constant pressure adds T·V·α·C·α, which is 0.0544 k per atom at 300 K.

| T (K) | γ = αBV/Cv | α along a (10⁻⁶/K) | along b | along c | α volume | Volume over the static one (%) | Cp (J/(K mol of atoms)) |
| --- | --- | --- | --- | --- | --- | --- | --- |
| 30 | 0.850 | 3.31 | 5.21 | 4.92 | 13.21 | 0.746 | 5.530 |
| 40 | 0.910 | 4.81 | 7.34 | 7.78 | 19.86 | 0.762 | 7.774 |
| 50 | 0.944 | 6.35 | 9.16 | 10.43 | 25.88 | 0.785 | 9.764 |
| 75 | 0.978 | 9.78 | 12.62 | 15.58 | 37.58 | 0.865 | 13.708 |
| 100 | 0.983 | 12.27 | 14.95 | 18.98 | 45.42 | 0.970 | 16.510 |
| 125 | 0.980 | 13.99 | 16.52 | 21.27 | 50.72 | 1.090 | 18.522 |
| 150 | 0.976 | 15.16 | 17.60 | 22.86 | 54.37 | 1.222 | 19.987 |
| 200 | 0.968 | 16.58 | 18.91 | 24.83 | 58.84 | 1.506 | 21.889 |
| 250 | 0.962 | 17.34 | 19.62 | 25.94 | 61.30 | 1.807 | 23.014 |
| 300 | 0.959 | 17.80 | 20.05 | 26.61 | 62.77 | 2.118 | 23.736 |
| 350 | 0.957 | 18.08 | 20.32 | 27.04 | 63.72 | 2.434 | 24.233 |
| 400 | 0.955 | 18.28 | 20.50 | 27.33 | 64.35 | 2.754 | 24.600 |
| 450 | 0.954 | 18.41 | 20.63 | 27.54 | 64.80 | 3.077 | 24.884 |
| 500 | 0.953 | 18.51 | 20.72 | 27.69 | 65.12 | 3.402 | 25.115 |
| 600 | 0.952 | 18.64 | 20.84 | 27.89 | 65.55 | 4.056 | 25.480 |
| 700 | 0.951 | 18.72 | 20.92 | 28.01 | 65.82 | 4.713 | 25.770 |
| 800 | 0.951 | 18.77 | 20.97 | 28.09 | 65.99 | 5.372 | 26.020 |

Under 30 K the mesh is too coarse for the few modes that count. By 900 K the strain from warming has passed 1.7% in the mean or 3% in one direction, and a theory of first order gives no value.

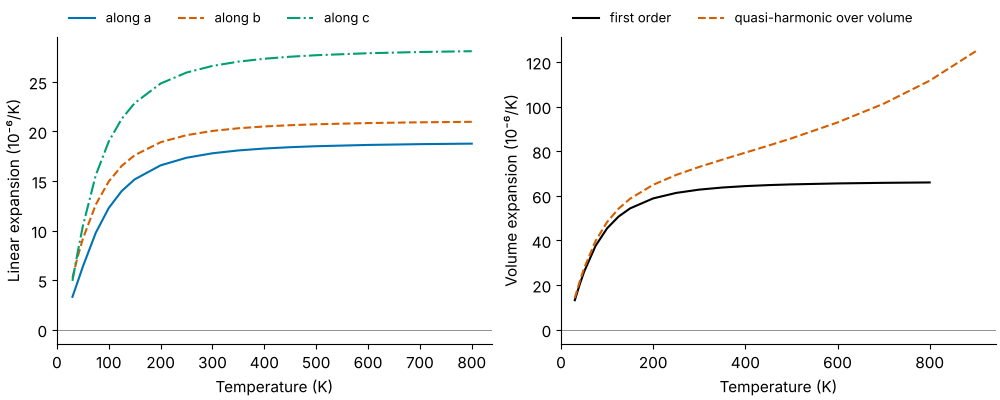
The coefficients of thermal expansion of S73, along the conventional cell's axes to first order (left) and of its volume (right). The first-order curves end before the strain from warming passes 1.7% in the mean or 3% in one direction. The quasi-harmonic curve ends where its least free energy leaves the volumes in the fit, or at 1,000 K.

#### The quasi-harmonic approximation over volume

At each of these volumes the cell's shape and the atoms were relaxed in the static potential, and the phonons were calculated again. Energies are in meV per atom, the static one being measured from the static minimum.

| Change (%) | Volume (Å³/atom) | Static energy | Static pressure (GPa) | Lowest mode (THz) | Mean (THz) | Phonons' free energy at 0 K | 300 K | 600 K | 900 K | In the fit |
| --- | --- | --- | --- | --- | --- | --- | --- | --- | --- | --- |
| −3.5 | 18.548 | 2.39 | 1.153 | 0.15 | 5.015 | 31.11 | −34.52 | −181.01 | −367.11 | no |
| −2.0 | 18.837 | 0.77 | 0.648 | 0.14 | 4.952 | 30.72 | −35.43 | −182.73 | −369.66 | yes |
| −1.0 | 19.029 | 0.19 | 0.317 | 0.14 | 4.907 | 30.44 | −36.21 | −184.21 | −371.86 | yes |
| 0.0 | 19.221 | 0.00 | 0.000 | 0.14 | 4.864 | 30.17 | −36.95 | −185.62 | −373.97 | yes |
| 1.0 | 19.413 | 0.18 | −0.297 | 0.14 | 4.821 | 29.91 | −37.69 | −187.05 | −376.08 | yes |
| 2.0 | 19.606 | 0.71 | −0.580 | 0.13 | 4.780 | 29.65 | −38.45 | −188.51 | −378.26 | yes |
| 3.5 | 19.894 | 2.10 | −0.965 | 0.13 | 4.715 | 29.25 | −39.79 | −191.09 | −382.11 | yes |
| 5.0 | 20.182 | 4.15 | −1.304 | 0.13 | 4.658 | 28.90 | −40.98 | −193.39 | −385.52 | yes |
| 7.0 | 20.567 | 7.57 | −1.596 | 0.13 | 4.603 | 28.55 | −42.31 | −195.99 | −389.41 | yes |
| 9.5 | 21.047 | 12.98 | −1.993 | 0.11 | 4.522 | 28.05 | −44.20 | −199.67 | −394.89 | yes |

Modes that are imaginary or under 0.1 THz are left out of the sums, and take their entropy with them. So the fit uses the longest run of volumes round the static one in which a real lowest mode keeps a third of its frequency, the share that is left out changes by under 0.05%, the cell relaxed, and the results lie on smooth curves.

The static energy is fitted by a third-order Birch–Murnaghan curve, which gives the calculated pressures within 0.04 GPa, and the phonons' free energy by a parabola, which misses it at 300 K by at most 0.119 meV per atom. Their sum F is least at the equilibrium volume. There B = V·∂²F/∂V², α = (∂s/∂V)/B with s the entropy, and Cp = Cv + T·V·B·α².

| T (K) | Volume (Å³/atom) | B (GPa) | α volume (10⁻⁶/K) | The same to first order | Cp (J/(K mol of atoms)) |
| --- | --- | --- | --- | --- | --- |
| 0 | 19.3545 | 30.8 | 0.0 | 0.0 | 0.000 |
| 50 | 19.3656 | 30.5 | 27.4 | 25.9 | 9.847 |
| 75 | 19.3822 | 30.2 | 39.7 | 37.6 | 13.800 |
| 100 | 19.4037 | 29.8 | 48.2 | 45.4 | 16.602 |
| 125 | 19.4286 | 29.5 | 54.3 | 50.7 | 18.612 |
| 150 | 19.4562 | 29.1 | 58.7 | 54.4 | 20.074 |
| 200 | 19.5164 | 28.3 | 64.9 | 58.8 | 21.975 |
| 250 | 19.5822 | 27.5 | 69.4 | 61.3 | 23.106 |
| 300 | 19.6518 | 26.7 | 73.0 | 62.8 | 23.841 |
| 350 | 19.7253 | 25.9 | 76.2 | 63.7 | 24.362 |
| 400 | 19.8027 | 25.0 | 79.4 | 64.4 | 24.760 |
| 450 | 19.8828 | 24.2 | 82.5 | 64.8 | 25.086 |
| 500 | 19.9663 | 23.3 | 85.7 | 65.1 | 25.369 |
| 600 | 20.1453 | 21.5 | 92.9 | 65.6 | 25.877 |
| 700 | 20.3415 | 19.7 | 101.3 | 65.8 | 26.372 |
| 800 | 20.5592 | 17.8 | 111.6 | 66.0 | 26.911 |
| 900 | 20.8029 | 15.9 | 124.8 | none | 27.549 |

By 1000 K the least free energy has left the volumes in the fit, and no value is given.

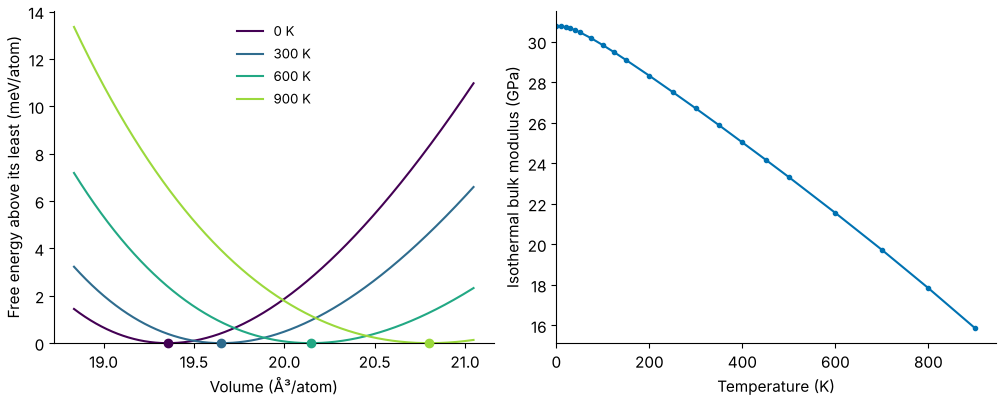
The fitted quasi-harmonic free energy of S73 against volume, each curve measured from its own lowest value, with a dot on each minimum that lies inside the range (left). The bulk modulus is the curvature at the minimum (right).

#### Error bars

The first-order calculation was repeated with a supercell of 960 atoms, a mesh of 8×4×4 and strains of ±1.0%. Its lowest mode is 0.15 THz. At 300 K the two runs give the following.

| Run | α along a (10⁻⁶/K) | along b | along c | α volume | γ = αBV/Cv | Static B (GPa) | Cp (J/(K mol of atoms)) | Entropy (J/(K mol of atoms)) |
| --- | --- | --- | --- | --- | --- | --- | --- | --- |
| Main | 17.80 | 20.05 | 26.61 | 62.77 | 0.96 | 30.73 | 23.74 | 38.61 |
| Repeated | 14.88 | 16.82 | 28.82 | 60.37 | 0.92 | 30.77 | 23.71 | 38.61 |

The fit over volume was repeated without an outer volume.

| Fit | B (GPa) | α volume (10⁻⁶/K) |
| --- | --- | --- |
| All volumes | 26.70 | 72.96 |
| Without the smallest | 27.11 | 72.67 |
| Without the largest | 26.50 | 73.66 |

| Value | Source | Arithmetic | Change |
| --- | --- | --- | --- |
| Volume expansion, first order (10⁻⁶/K) | supercell, mesh and strain | 60.37 − 62.77 | −2.40 |
| Volume expansion, first order (10⁻⁶/K) | the two theories | 72.96 − 62.77 | 10.19 |
| Volume expansion, quasi-harmonic over volume (10⁻⁶/K) | the two theories | 62.77 − 72.96 | −10.19 |
| Volume expansion, quasi-harmonic over volume (10⁻⁶/K) | the fit's range | 73.66 − 72.96 | 0.70 |
| Grüneisen parameter, αBV/Cv | supercell, mesh and strain | 0.92 − 0.96 | −0.04 |
| Grüneisen parameter, αBV/Cv | the two theories | 10.19 × 0.0153, which is BV/Cv in 10⁶ K | 0.16 |
| Cp (J/(K mol of atoms)) | supercell, mesh and strain | 23.71 − 23.74 | −0.03 |
| Cp (J/(K mol of atoms)) | the expansion's bar | 2 × 10.47/62.77 × 0.45, which is Cp − Cv | 0.15 |
| Vibrational entropy (J/(K mol of atoms)) | supercell, mesh and strain | 38.61 − 38.61 | 0.00 |
| Static bulk modulus (GPa) | supercell, mesh and strain | 30.77 − 30.73 | 0.04 |
| Bulk modulus, quasi-harmonic over volume (GPa) | the fit's range | 27.11 − 26.70 | 0.41 |

A value's bar is the root of the sum of the squares of its changes, and at least one in the last place that is printed.

### The polymorph's values

| At 300 K | Value | Error bar | The bar covers |
| --- | --- | --- | --- |
| Volume expansion, first order (10⁻⁶/K) | 62.8 | ±10.5 | supercell, mesh and strain; the two theories |
| Volume expansion, quasi-harmonic over volume (10⁻⁶/K) | 73.0 | ±10.2 | the two theories; the fit's range |
| Grüneisen parameter, αBV/Cv | 0.96 | ±0.16 | supercell, mesh and strain; the two theories |
| Cp (J/(K mol of atoms)) | 23.74 | ±0.15 | supercell, mesh and strain; the expansion's bar |
| Vibrational entropy (J/(K mol of atoms)) | 38.61 | ±0.01 | supercell, mesh and strain |
| Static bulk modulus (GPa) | 30.7 | ±0.1 | supercell, mesh and strain |
| Bulk modulus, quasi-harmonic over volume (GPa) | 26.7 | ±0.4 | the fit's range |
| Cp (J/(g K)) | 0.283 | ±0.002 | supercell, mesh and strain; the expansion's bar |
| Debye temperature of the hot limit, from the mean square frequency (K) | 365 | not calculated | nothing |

The linear expansion of S73 at 300 K, to first order and in 10⁻⁶/K, is:

| Run | Along a | Along b | Along c | Least principal value | Middle | Greatest |
| --- | --- | --- | --- | --- | --- | --- |
| Main | 17.8 | 20.0 | 26.6 | 12.3 | 23.1 | 27.4 |
| Repeated with other settings | 14.9 | 16.8 | 28.8 | 8.6 | 21.4 | 30.4 |

As a test, six supercells were drawn from the harmonic phonons' own distribution of displacements, with zero-point motion. This is the rms force that the harmonic constants miss in them, as a share of the whole, at the first of 100, 300 and 600 K where it passes 40%. The test's supercell is smaller than the phonons', and has harmonic constants of its own. A large share need not shift an element's mean frequency much.

| T (K) | All atoms of S73 | F | K | Rb | Au | Hg | Tl |
| --- | --- | --- | --- | --- | --- | --- | --- |
| 300 | 46% | 48% | 53% | 59% | 36% | 45% | 41% |

No bar covers anharmonicity beyond the quasi-harmonic level or the functional's error. In S73 46% of the rms force at 300 K isn't harmonic, so its values at that temperature and above are rough. No separate long-range electric term is added to the phonons, so the splitting of longitudinal from transverse optical modes is missing at Γ and rough near it. Values above room temperature assume that the phase survives. The electrons' heat capacity is left out.

## Thermal conductivity of the lattice of polymorph S73

The phonons here are calculated in the learned interatomic potential that was used for the structure search.

Phonons carry heat in two ways. Each mode travels as a particle until it is scattered, which gives κ = Σ c·v·v·τ/V from its heat capacity c, group velocity v and lifetime τ. Where branches lie closer together than their widths, heat also passes between them like a wave. That second part, the coherence, comes from the terms of the Green–Kubo formula that join two different branches at one wave vector, each weighted by a Lorentzian of their difference in frequency with the sum of their widths. It is negligible in simple crystals, but its share grows with temperature, and it can dominate in large or soft cells. Both need the modes' widths, and so the cubic part of the energy.

### Polymorph S73

The structure (64 atoms in the primitive cell) is at rest in the potential, and its harmonic constants come from a supercell of 2496 atoms.

#### How anharmonic it is

Six supercells were drawn at each temperature from the harmonic phonons' own distribution of displacements, with zero-point motion and without modes under 0.3 THz. The measure is the rms of the force that the harmonic constants miss, over the rms of the whole force. The test's supercell is smaller than the phonons', and has harmonic constants of its own. Perturbation theory is taken here to be rough where that passes 0.4.

| T (K) | All atoms | F | K | Rb | Au | Hg | Tl |
| --- | --- | --- | --- | --- | --- | --- | --- |
| 100 | 0.255 | 0.258 | 0.301 | 0.288 | 0.216 | 0.246 | 0.254 |
| 300 | 0.459 | 0.475 | 0.529 | 0.593 | 0.358 | 0.449 | 0.413 |
| 600 | 0.682 | 0.704 | 0.742 | 0.647 | 0.574 | 0.782 | 0.516 |

#### Third-order force constants

Each atom of the primitive cell was moved by ±0.03 Å along each axis, together with each atom within 5.70 Å of it, in a supercell of 128 atoms. That took 93,672 supercells. From the force F on a third atom, Φ = −[F(+,+) − F(+,−) − F(−,+) + F(−,−)]/(4h²), where h is the step. The constants were kept for the 54,328 ordered sets of three atoms, the first in the primitive cell, that all lie within that range of one another. They should not depend on the order of the three, and averaging over the orders changed them by 0.87%. They should also sum to zero over any one atom, since moving the whole crystal costs nothing. The cut-off breaks that rule slightly, and restoring it changed them by 1.02%.

#### Widths

A mode decays into two others, or merges with one, at a rate given by the golden rule, and its width is that rate over 2π. The sum runs over a mesh of 72 wave vectors, of which 38 are distinct, with tetrahedra for the conservation of energy. Natural isotopes add a width that doesn't depend on temperature. Widths here are full widths in THz, and a lifetime is τ = 1/(2π × width). These are the optical modes at Γ. The rule fails for a mode that is wider than its frequency, and overstates the isotopes' width in a flat branch. No separate long-range electric term is added to the phonons, so the splitting of longitudinal from transverse optical modes is missing at Γ and rough near it.

| Mode | THz | Width at 100 K | 300 K | 600 K | From isotopes | Lifetime at 300 K (ps) |
| --- | --- | --- | --- | --- | --- | --- |
| 4 | 0.63 | 0.0226 | 0.0746 | 0.1509 | 0.0000 | 2.13 |
| 5 | 0.68 | 0.0216 | 0.0728 | 0.1477 | 0.0000 | 2.19 |
| 6 | 0.72 | 0.0265 | 0.0873 | 0.1765 | 0.0000 | 1.82 |
| 7 | 0.75 | 0.0342 | 0.1124 | 0.2272 | 0.0000 | 1.42 |
| 8 | 0.80 | 0.0191 | 0.0649 | 0.1318 | 0.0000 | 2.45 |
| 9 | 0.86 | 0.0294 | 0.0965 | 0.1949 | 0.0000 | 1.65 |
| 10 | 0.91 | 0.0273 | 0.0906 | 0.1833 | 0.0000 | 1.76 |
| 11 | 0.99 | 0.0349 | 0.1152 | 0.2330 | 0.0001 | 1.38 |
| 12 | 1.03 | 0.0317 | 0.1060 | 0.2146 | 0.0000 | 1.50 |
| 13 | 1.05 | 0.0326 | 0.1082 | 0.2189 | 0.0000 | 1.47 |
| 14 | 1.08 | 0.0247 | 0.0824 | 0.1669 | 0.0000 | 1.93 |
| 15 | 1.10 | 0.0310 | 0.1013 | 0.2047 | 0.0000 | 1.57 |
| 16 | 1.14 | 0.0375 | 0.1245 | 0.2518 | 0.0000 | 1.28 |
| 17 | 1.19 | 0.0242 | 0.0815 | 0.1652 | 0.0001 | 1.95 |
| 18 | 1.20 | 0.0344 | 0.1160 | 0.2352 | 0.0001 | 1.37 |
| 19 | 1.25 | 0.0651 | 0.2117 | 0.4272 | 0.0001 | 0.752 |
| 20 | 1.30 | 0.0331 | 0.1119 | 0.2270 | 0.0000 | 1.42 |
| 21 | 1.31 | 0.0567 | 0.1870 | 0.3780 | 0.0001 | 0.851 |
| 22 | 1.33 | 0.0342 | 0.1152 | 0.2337 | 0.0000 | 1.38 |
| 23 | 1.38 | 0.0368 | 0.1220 | 0.2469 | 0.0002 | 1.30 |
| 24 | 1.41 | 0.0440 | 0.1464 | 0.2961 | 0.0001 | 1.09 |
| 25 | 1.43 | 0.0569 | 0.1846 | 0.3725 | 0.0001 | 0.862 |
| 26 | 1.49 | 0.0463 | 0.1517 | 0.3065 | 0.0001 | 1.05 |
| 27 | 1.52 | 0.0482 | 0.1576 | 0.3183 | 0.0001 | 1.01 |
| 28 | 1.55 | 0.0565 | 0.1834 | 0.3700 | 0.0001 | 0.868 |
| 29 | 1.56 | 0.0477 | 0.1565 | 0.3162 | 0.0002 | 1.02 |
| 30 | 1.58 | 0.0608 | 0.1973 | 0.3983 | 0.0001 | 0.806 |
| 31 | 1.62 | 0.0477 | 0.1535 | 0.3097 | 0.0001 | 1.04 |
| 32 | 1.68 | 0.0534 | 0.1752 | 0.3540 | 0.0001 | 0.908 |
| 33 | 1.69 | 0.0561 | 0.1829 | 0.3691 | 0.0002 | 0.870 |
| 34 | 1.73 | 0.0559 | 0.1822 | 0.3676 | 0.0001 | 0.873 |
| 35 | 1.76 | 0.0658 | 0.2153 | 0.4350 | 0.0001 | 0.739 |
| 36 | 1.79 | 0.0561 | 0.1821 | 0.3676 | 0.0001 | 0.873 |
| 37 | 1.84 | 0.0766 | 0.2493 | 0.5032 | 0.0000 | 0.638 |
| 38 | 1.86 | 0.0605 | 0.1967 | 0.3972 | 0.0001 | 0.809 |
| 39 | 1.91 | 0.0666 | 0.2158 | 0.4353 | 0.0002 | 0.737 |
| 40 | 1.93 | 0.0694 | 0.2245 | 0.4531 | 0.0002 | 0.708 |
| 41 | 1.94 | 0.0897 | 0.2821 | 0.5674 | 0.0001 | 0.564 |
| 42 | 1.96 | 0.0544 | 0.1744 | 0.3516 | 0.0002 | 0.911 |
| 43 | 2.03 | 0.0739 | 0.2420 | 0.4890 | 0.0002 | 0.657 |
| 44 | 2.05 | 0.0612 | 0.1992 | 0.4021 | 0.0001 | 0.798 |
| 45 | 2.10 | 0.0744 | 0.2457 | 0.4968 | 0.0003 | 0.647 |
| 46 | 2.11 | 0.0913 | 0.2924 | 0.5893 | 0.0002 | 0.544 |
| 47 | 2.14 | 0.0740 | 0.2379 | 0.4795 | 0.0001 | 0.669 |
| 48 | 2.17 | 0.0944 | 0.3043 | 0.6136 | 0.0002 | 0.523 |
| 49 | 2.19 | 0.0854 | 0.2773 | 0.5595 | 0.0009 | 0.572 |
| 50 | 2.22 | 0.1217 | 0.3876 | 0.7808 | 0.0002 | 0.410 |
| 51 | 2.28 | 0.0786 | 0.2564 | 0.5179 | 0.0003 | 0.620 |
| 52 | 2.31 | 0.0859 | 0.2751 | 0.5548 | 0.0003 | 0.578 |
| 53 | 2.37 | 0.0935 | 0.3030 | 0.6117 | 0.0002 | 0.525 |
| 54 | 2.44 | 0.1286 | 0.4130 | 0.8328 | 0.0004 | 0.385 |
| 55 | 2.44 | 0.0795 | 0.2624 | 0.5311 | 0.0003 | 0.606 |
| 56 | 2.47 | 0.1329 | 0.4322 | 0.8727 | 0.0002 | 0.368 |
| 57 | 2.52 | 0.1364 | 0.4363 | 0.8792 | 0.0003 | 0.365 |
| 58 | 2.52 | 0.1009 | 0.3171 | 0.6378 | 0.0002 | 0.502 |
| 59 | 2.57 | 0.0920 | 0.3018 | 0.6100 | 0.0003 | 0.527 |
| 60 | 2.60 | 0.0928 | 0.3014 | 0.6086 | 0.0002 | 0.528 |
| 61 | 2.65 | 0.1138 | 0.3624 | 0.7302 | 0.0003 | 0.439 |
| 62 | 2.68 | 0.1108 | 0.3569 | 0.7200 | 0.0001 | 0.446 |
| 63 | 2.69 | 0.1109 | 0.3552 | 0.7162 | 0.0005 | 0.448 |
| 64 | 2.72 | 0.0993 | 0.3251 | 0.6572 | 0.0000 | 0.490 |
| 65 | 2.77 | 0.1282 | 0.4082 | 0.8225 | 0.0004 | 0.390 |
| 66 | 2.81 | 0.1213 | 0.3947 | 0.7975 | 0.0002 | 0.403 |
| 67 | 2.83 | 0.1092 | 0.3561 | 0.7192 | 0.0003 | 0.447 |
| 68 | 2.87 | 0.1318 | 0.4248 | 0.8569 | 0.0006 | 0.374 |
| 69 | 2.92 | 0.1027 | 0.3213 | 0.6462 | 0.0003 | 0.495 |
| 70 | 2.96 | 0.1206 | 0.3851 | 0.7762 | 0.0001 | 0.413 |
| 71 | 2.99 | 0.1300 | 0.4114 | 0.8283 | 0.0003 | 0.387 |
| 72 | 3.02 | 0.1250 | 0.4008 | 0.8083 | 0.0002 | 0.397 |
| 73 | 3.09 | 0.1154 | 0.3680 | 0.7416 | 0.0003 | 0.432 |
| 74 | 3.14 | 0.1311 | 0.4208 | 0.8485 | 0.0005 | 0.378 |
| 75 | 3.16 | 0.1640 | 0.5305 | 1.0710 | 0.0003 | 0.300 |
| 76 | 3.18 | 0.1635 | 0.5155 | 1.0379 | 0.0007 | 0.308 |
| 77 | 3.22 | 0.1315 | 0.4206 | 0.8480 | 0.0012 | 0.377 |
| 78 | 3.24 | 0.1450 | 0.4619 | 0.9306 | 0.0003 | 0.344 |
| 79 | 3.25 | 0.1348 | 0.4303 | 0.8676 | 0.0006 | 0.369 |
| 80 | 3.31 | 0.1790 | 0.5680 | 1.1438 | 0.0005 | 0.280 |
| 81 | 3.33 | 0.1069 | 0.3481 | 0.7033 | 0.0011 | 0.456 |
| 82 | 3.37 | 0.1179 | 0.3785 | 0.7637 | 0.0015 | 0.419 |
| 83 | 3.39 | 0.1337 | 0.4153 | 0.8346 | 0.0004 | 0.383 |
| 84 | 3.44 | 0.1336 | 0.4204 | 0.8462 | 0.0001 | 0.378 |
| 85 | 3.49 | 0.1838 | 0.5741 | 1.1544 | 0.0011 | 0.277 |
| 86 | 3.52 | 0.1400 | 0.4335 | 0.8712 | 0.0002 | 0.367 |
| 87 | 3.58 | 0.1460 | 0.4641 | 0.9351 | 0.0005 | 0.343 |
| 88 | 3.62 | 0.1193 | 0.3776 | 0.7606 | 0.0004 | 0.421 |
| 89 | 3.67 | 0.1573 | 0.4931 | 0.9920 | 0.0004 | 0.322 |
| 90 | 3.71 | 0.1632 | 0.5062 | 1.0173 | 0.0001 | 0.314 |
| 91 | 3.79 | 0.1587 | 0.5049 | 1.0175 | 0.0003 | 0.315 |
| 92 | 3.82 | 0.1436 | 0.4515 | 0.9089 | 0.0017 | 0.351 |
| 93 | 3.89 | 0.1402 | 0.4370 | 0.8790 | 0.0001 | 0.364 |
| 94 | 3.94 | 0.1608 | 0.4928 | 0.9890 | 0.0004 | 0.323 |
| 95 | 3.97 | 0.1226 | 0.3876 | 0.7815 | 0.0004 | 0.410 |
| 96 | 4.01 | 0.1672 | 0.5203 | 1.0461 | 0.0008 | 0.305 |
| 97 | 4.05 | 0.1997 | 0.6173 | 1.2406 | 0.0006 | 0.258 |
| 98 | 4.10 | 0.1222 | 0.3714 | 0.7450 | 0.0004 | 0.428 |
| 99 | 4.14 | 0.2089 | 0.6471 | 1.3007 | 0.0004 | 0.246 |
| 100 | 4.23 | 0.1769 | 0.5481 | 1.1029 | 0.0003 | 0.290 |
| 101 | 4.28 | 0.1616 | 0.5051 | 1.0168 | 0.0017 | 0.314 |
| 102 | 4.32 | 0.1687 | 0.5148 | 1.0335 | 0.0004 | 0.309 |
| 103 | 4.35 | 0.1533 | 0.4691 | 0.9417 | 0.0003 | 0.339 |
| 104 | 4.38 | 0.1634 | 0.5143 | 1.0370 | 0.0005 | 0.309 |
| 105 | 4.46 | 0.1978 | 0.6044 | 1.2137 | 0.0001 | 0.263 |
| 106 | 4.48 | 0.1797 | 0.5439 | 1.0912 | 0.0002 | 0.293 |
| 107 | 4.51 | 0.1578 | 0.4841 | 0.9733 | 0.0003 | 0.329 |
| 108 | 4.59 | 0.1908 | 0.5898 | 1.1864 | 0.0002 | 0.270 |
| 109 | 4.66 | 0.1848 | 0.5521 | 1.1064 | 0.0004 | 0.288 |
| 110 | 4.67 | 0.1369 | 0.4119 | 0.8260 | 0.0001 | 0.386 |
| 111 | 4.73 | 0.1668 | 0.5077 | 1.0198 | 0.0008 | 0.313 |
| 112 | 4.80 | 0.1521 | 0.4661 | 0.9372 | 0.0008 | 0.341 |
| 113 | 4.84 | 0.1619 | 0.4971 | 0.9994 | 0.0002 | 0.320 |
| 114 | 4.96 | 0.1662 | 0.4964 | 0.9949 | 0.0003 | 0.320 |
| 115 | 4.97 | 0.1890 | 0.5770 | 1.1594 | 0.0001 | 0.276 |
| 116 | 5.00 | 0.2164 | 0.6568 | 1.3191 | 0.0003 | 0.242 |
| 117 | 5.11 | 0.1623 | 0.4957 | 0.9960 | 0.0003 | 0.321 |
| 118 | 5.14 | 0.1211 | 0.3724 | 0.7495 | 0.0001 | 0.427 |
| 119 | 5.16 | 0.1578 | 0.4860 | 0.9786 | 0.0008 | 0.327 |
| 120 | 5.20 | 0.2055 | 0.6323 | 1.2728 | 0.0000 | 0.252 |
| 121 | 5.27 | 0.1948 | 0.6136 | 1.2397 | 0.0003 | 0.259 |
| 122 | 5.30 | 0.1568 | 0.4745 | 0.9528 | 0.0004 | 0.335 |
| 123 | 5.31 | 0.1776 | 0.5298 | 1.0617 | 0.0003 | 0.300 |
| 124 | 5.35 | 0.1481 | 0.4558 | 0.9169 | 0.0002 | 0.349 |
| 125 | 5.40 | 0.2109 | 0.6484 | 1.3054 | 0.0011 | 0.245 |
| 126 | 5.44 | 0.1598 | 0.4917 | 0.9895 | 0.0004 | 0.323 |
| 127 | 5.47 | 0.1422 | 0.4292 | 0.8615 | 0.0001 | 0.371 |
| 128 | 5.59 | 0.1834 | 0.5491 | 1.1012 | 0.0006 | 0.290 |
| 129 | 5.64 | 0.1873 | 0.5549 | 1.1114 | 0.0000 | 0.287 |
| 130 | 5.69 | 0.2163 | 0.6549 | 1.3163 | 0.0002 | 0.243 |
| 131 | 5.83 | 0.2148 | 0.6421 | 1.2885 | 0.0004 | 0.248 |
| 132 | 5.87 | 0.1969 | 0.5897 | 1.1845 | 0.0001 | 0.270 |
| 133 | 5.93 | 0.2760 | 0.8416 | 1.6958 | 0.0001 | 0.189 |
| 134 | 5.97 | 0.1723 | 0.5191 | 1.0429 | 0.0005 | 0.306 |
| 135 | 6.04 | 0.2814 | 0.8209 | 1.6430 | 0.0000 | 0.194 |
| 136 | 6.08 | 0.2422 | 0.7334 | 1.4752 | 0.0001 | 0.217 |
| 137 | 6.14 | 0.1892 | 0.5713 | 1.1473 | 0.0002 | 0.279 |
| 138 | 6.22 | 0.2163 | 0.6572 | 1.3217 | 0.0000 | 0.242 |
| 139 | 6.31 | 0.2074 | 0.6124 | 1.2265 | 0.0004 | 0.260 |
| 140 | 6.38 | 0.2154 | 0.6300 | 1.2625 | 0.0001 | 0.253 |
| 141 | 6.42 | 0.2470 | 0.7355 | 1.4770 | 0.0004 | 0.216 |
| 142 | 6.64 | 0.2238 | 0.6615 | 1.3261 | 0.0000 | 0.241 |
| 143 | 6.69 | 0.2363 | 0.6884 | 1.3785 | 0.0002 | 0.231 |
| 144 | 6.71 | 0.2197 | 0.6422 | 1.2850 | 0.0003 | 0.248 |
| 145 | 6.75 | 0.2196 | 0.6394 | 1.2797 | 0.0003 | 0.249 |
| 146 | 6.88 | 0.1839 | 0.5409 | 1.0827 | 0.0006 | 0.294 |
| 147 | 6.91 | 0.2230 | 0.6547 | 1.3096 | 0.0008 | 0.243 |
| 148 | 6.98 | 0.2092 | 0.6027 | 1.2050 | 0.0012 | 0.264 |
| 149 | 7.05 | 0.1756 | 0.5063 | 1.0133 | 0.0004 | 0.314 |
| 150 | 7.11 | 0.2501 | 0.7134 | 1.4250 | 0.0002 | 0.223 |
| 151 | 7.16 | 0.2307 | 0.6774 | 1.3586 | 0.0002 | 0.235 |
| 152 | 7.21 | 0.2455 | 0.6973 | 1.3926 | 0.0000 | 0.228 |
| 153 | 7.36 | 0.2272 | 0.6576 | 1.3137 | 0.0002 | 0.242 |
| 154 | 7.44 | 0.2232 | 0.6618 | 1.3257 | 0.0000 | 0.240 |
| 155 | 7.52 | 0.2066 | 0.5666 | 1.1250 | 0.0002 | 0.281 |
| 156 | 7.66 | 0.1978 | 0.5347 | 1.0582 | 0.0003 | 0.298 |
| 157 | 7.70 | 0.1976 | 0.5343 | 1.0586 | 0.0002 | 0.298 |
| 158 | 7.76 | 0.2540 | 0.6730 | 1.3297 | 0.0002 | 0.236 |
| 159 | 7.98 | 0.3376 | 0.9062 | 1.7927 | 0.0005 | 0.176 |
| 160 | 8.09 | 0.3558 | 1.0073 | 2.0050 | 0.0002 | 0.158 |
| 161 | 8.29 | 0.3288 | 0.8613 | 1.6984 | 0.0008 | 0.185 |
| 162 | 8.58 | 0.3390 | 0.9602 | 1.9120 | 0.0001 | 0.166 |
| 163 | 8.74 | 0.2609 | 0.7063 | 1.3983 | 0.0000 | 0.225 |
| 164 | 8.91 | 0.1943 | 0.5465 | 1.0877 | 0.0002 | 0.291 |
| 165 | 9.11 | 0.2062 | 0.6425 | 1.2978 | 0.0000 | 0.248 |
| 166 | 9.23 | 0.2470 | 0.6866 | 1.3656 | 0.0000 | 0.232 |
| 167 | 9.42 | 0.2788 | 0.7654 | 1.5183 | 0.0000 | 0.208 |
| 168 | 9.68 | 0.2097 | 0.5444 | 1.0738 | 0.0003 | 0.292 |
| 169 | 9.76 | 0.1661 | 0.4721 | 0.9429 | 0.0000 | 0.337 |
| 170 | 9.92 | 0.2195 | 0.5949 | 1.1787 | 0.0001 | 0.267 |
| 171 | 9.96 | 0.2344 | 0.6093 | 1.2002 | 0.0000 | 0.261 |
| 172 | 10.22 | 0.2010 | 0.5283 | 1.0423 | 0.0001 | 0.301 |
| 173 | 10.31 | 0.2383 | 0.6560 | 1.3035 | 0.0000 | 0.243 |
| 174 | 10.48 | 0.2091 | 0.5698 | 1.1301 | 0.0000 | 0.279 |
| 175 | 10.57 | 0.1977 | 0.5022 | 0.9867 | 0.0001 | 0.317 |
| 176 | 10.60 | 0.1779 | 0.4569 | 0.8991 | 0.0000 | 0.348 |
| 177 | 10.91 | 0.2179 | 0.5634 | 1.1079 | 0.0001 | 0.282 |
| 178 | 11.05 | 0.1980 | 0.4950 | 0.9695 | 0.0000 | 0.321 |
| 179 | 11.06 | 0.1932 | 0.4843 | 0.9487 | 0.0001 | 0.329 |
| 180 | 11.15 | 0.2302 | 0.5899 | 1.1595 | 0.0001 | 0.270 |
| 181 | 11.35 | 0.2226 | 0.5517 | 1.0788 | 0.0000 | 0.289 |
| 182 | 11.56 | 0.2144 | 0.5061 | 0.9832 | 0.0001 | 0.314 |
| 183 | 11.58 | 0.2314 | 0.5532 | 1.0763 | 0.0001 | 0.288 |
| 184 | 11.89 | 0.2716 | 0.6276 | 1.2148 | 0.0001 | 0.254 |
| 185 | 12.02 | 0.2725 | 0.6393 | 1.2400 | 0.0000 | 0.249 |
| 186 | 12.14 | 0.2646 | 0.6017 | 1.1620 | 0.0001 | 0.264 |
| 187 | 12.31 | 0.2856 | 0.6573 | 1.2704 | 0.0000 | 0.242 |
| 188 | 12.66 | 0.1822 | 0.4069 | 0.7834 | 0.0002 | 0.391 |
| 189 | 13.10 | 0.2235 | 0.4933 | 0.9466 | 0.0000 | 0.323 |
| 190 | 13.65 | 0.1779 | 0.3909 | 0.7500 | 0.0006 | 0.407 |
| 191 | 14.21 | 0.1599 | 0.3197 | 0.6030 | 0.0000 | 0.498 |
| 192 | 14.54 | 0.2833 | 0.5443 | 1.0198 | 0.0001 | 0.292 |

Over the whole mesh at 300 K, with the branches numbered by frequency and the means weighted by heat capacity:

| Branch | Mean THz | Heat capacity (kJ/(m³ K)) | Mean speed (km/s) | Mean width (THz) | Particle conductivity (mW/(m K)) |
| --- | --- | --- | --- | --- | --- |
| 1 | 0.48 | 11.1 | 0.604 | 0.0633 | 13.0 |
| 2 | 0.53 | 11.1 | 0.637 | 0.0559 | 16.1 |
| 3 | 0.63 | 11.1 | 0.452 | 0.0747 | 3.6 |
| 4 | 0.68 | 11.2 | 0.332 | 0.0842 | 1.5 |
| 5 | 0.73 | 11.2 | 0.363 | 0.0839 | 1.6 |
| 6 | 0.79 | 11.2 | 0.287 | 0.0860 | 0.7 |
| 7 | 0.84 | 11.2 | 0.285 | 0.0955 | 0.7 |
| 8 | 0.89 | 11.2 | 0.253 | 0.0955 | 0.6 |
| 9 | 0.93 | 11.2 | 0.223 | 0.0954 | 0.5 |
| 10 | 0.97 | 11.2 | 0.194 | 0.0959 | 0.3 |
| 11 | 1.00 | 11.2 | 0.184 | 0.0995 | 0.3 |
| 12 | 1.03 | 11.2 | 0.190 | 0.1031 | 0.3 |
| 13 | 1.07 | 11.2 | 0.175 | 0.1105 | 0.2 |
| 14 | 1.10 | 11.2 | 0.178 | 0.1078 | 0.2 |
| 15 | 1.13 | 11.2 | 0.176 | 0.1124 | 0.2 |
| 16 | 1.16 | 11.2 | 0.182 | 0.1182 | 0.2 |
| 17 | 1.19 | 11.2 | 0.169 | 0.1196 | 0.2 |
| 18 | 1.22 | 11.2 | 0.182 | 0.1351 | 0.2 |
| 19 | 1.25 | 11.2 | 0.179 | 0.1277 | 0.2 |
| 20 | 1.29 | 11.2 | 0.176 | 0.1407 | 0.2 |
| 21 | 1.32 | 11.2 | 0.191 | 0.1410 | 0.2 |
| 22 | 1.35 | 11.2 | 0.205 | 0.1378 | 0.2 |
| 23 | 1.38 | 11.2 | 0.139 | 0.1385 | 0.1 |
| 24 | 1.42 | 11.2 | 0.174 | 0.1393 | 0.2 |
| 25 | 1.45 | 11.2 | 0.162 | 0.1520 | 0.1 |
| 26 | 1.48 | 11.2 | 0.149 | 0.1490 | 0.1 |
| 27 | 1.51 | 11.2 | 0.178 | 0.1548 | 0.2 |
| 28 | 1.54 | 11.2 | 0.177 | 0.1593 | 0.1 |
| 29 | 1.57 | 11.2 | 0.171 | 0.1575 | 0.1 |
| 30 | 1.60 | 11.2 | 0.138 | 0.1622 | 0.1 |
| 31 | 1.63 | 11.2 | 0.196 | 0.1682 | 0.2 |
| 32 | 1.67 | 11.2 | 0.182 | 0.1741 | 0.1 |
| 33 | 1.69 | 11.2 | 0.178 | 0.1792 | 0.1 |
| 34 | 1.72 | 11.2 | 0.175 | 0.1737 | 0.1 |
| 35 | 1.75 | 11.2 | 0.176 | 0.1800 | 0.1 |
| 36 | 1.78 | 11.1 | 0.165 | 0.1852 | 0.1 |
| 37 | 1.82 | 11.1 | 0.172 | 0.1930 | 0.1 |
| 38 | 1.85 | 11.1 | 0.157 | 0.2054 | 0.1 |
| 39 | 1.88 | 11.1 | 0.149 | 0.2103 | 0.1 |
| 40 | 1.91 | 11.1 | 0.146 | 0.2106 | 0.1 |
| 41 | 1.93 | 11.1 | 0.154 | 0.2113 | 0.1 |
| 42 | 1.96 | 11.1 | 0.150 | 0.2130 | 0.1 |
| 43 | 2.00 | 11.1 | 0.165 | 0.2266 | 0.1 |
| 44 | 2.03 | 11.1 | 0.168 | 0.2369 | 0.1 |
| 45 | 2.06 | 11.1 | 0.149 | 0.2409 | 0.1 |
| 46 | 2.09 | 11.1 | 0.146 | 0.2487 | 0.1 |
| 47 | 2.11 | 11.1 | 0.146 | 0.2526 | 0.1 |
| 48 | 2.14 | 11.1 | 0.183 | 0.2579 | 0.1 |
| 49 | 2.18 | 11.1 | 0.156 | 0.2726 | 0.1 |
| 50 | 2.21 | 11.1 | 0.164 | 0.2889 | 0.1 |
| 51 | 2.26 | 11.1 | 0.170 | 0.2800 | 0.1 |
| 52 | 2.30 | 11.1 | 0.139 | 0.2989 | 0.0 |
| 53 | 2.34 | 11.1 | 0.146 | 0.3123 | 0.1 |
| 54 | 2.38 | 11.1 | 0.199 | 0.3318 | 0.1 |
| 55 | 2.40 | 11.1 | 0.197 | 0.3335 | 0.1 |
| 56 | 2.44 | 11.1 | 0.158 | 0.3202 | 0.1 |
| 57 | 2.47 | 11.1 | 0.179 | 0.3393 | 0.1 |
| 58 | 2.51 | 11.1 | 0.180 | 0.3437 | 0.1 |
| 59 | 2.54 | 11.1 | 0.178 | 0.3445 | 0.1 |
| 60 | 2.58 | 11.1 | 0.214 | 0.3273 | 0.1 |
| 61 | 2.62 | 11.1 | 0.200 | 0.3482 | 0.1 |
| 62 | 2.66 | 11.1 | 0.164 | 0.3530 | 0.1 |
| 63 | 2.70 | 11.1 | 0.171 | 0.3646 | 0.1 |
| 64 | 2.74 | 11.0 | 0.137 | 0.3734 | 0.0 |
| 65 | 2.77 | 11.0 | 0.177 | 0.3705 | 0.1 |
| 66 | 2.80 | 11.0 | 0.157 | 0.3808 | 0.0 |
| 67 | 2.84 | 11.0 | 0.149 | 0.4106 | 0.0 |
| 68 | 2.87 | 11.0 | 0.157 | 0.4195 | 0.0 |
| 69 | 2.91 | 11.0 | 0.159 | 0.4134 | 0.0 |
| 70 | 2.94 | 11.0 | 0.174 | 0.4158 | 0.1 |
| 71 | 2.98 | 11.0 | 0.168 | 0.3988 | 0.1 |
| 72 | 3.02 | 11.0 | 0.177 | 0.3975 | 0.1 |
| 73 | 3.05 | 11.0 | 0.137 | 0.4067 | 0.0 |
| 74 | 3.10 | 11.0 | 0.165 | 0.4394 | 0.0 |
| 75 | 3.15 | 11.0 | 0.168 | 0.4362 | 0.0 |
| 76 | 3.19 | 11.0 | 0.150 | 0.4306 | 0.0 |
| 77 | 3.22 | 11.0 | 0.146 | 0.4499 | 0.0 |
| 78 | 3.25 | 11.0 | 0.157 | 0.4334 | 0.0 |
| 79 | 3.28 | 11.0 | 0.157 | 0.4525 | 0.0 |
| 80 | 3.31 | 11.0 | 0.135 | 0.4785 | 0.0 |
| 81 | 3.34 | 11.0 | 0.143 | 0.4487 | 0.0 |
| 82 | 3.38 | 11.0 | 0.145 | 0.4564 | 0.0 |
| 83 | 3.42 | 10.9 | 0.173 | 0.4734 | 0.1 |
| 84 | 3.46 | 10.9 | 0.195 | 0.4752 | 0.1 |
| 85 | 3.50 | 10.9 | 0.191 | 0.4892 | 0.1 |
| 86 | 3.54 | 10.9 | 0.189 | 0.4924 | 0.1 |
| 87 | 3.58 | 10.9 | 0.172 | 0.4953 | 0.0 |
| 88 | 3.63 | 10.9 | 0.201 | 0.4654 | 0.1 |
| 89 | 3.67 | 10.9 | 0.140 | 0.4705 | 0.0 |
| 90 | 3.73 | 10.9 | 0.150 | 0.4799 | 0.0 |
| 91 | 3.78 | 10.9 | 0.175 | 0.4668 | 0.0 |
| 92 | 3.83 | 10.9 | 0.163 | 0.4675 | 0.0 |
| 93 | 3.88 | 10.9 | 0.137 | 0.4844 | 0.0 |
| 94 | 3.93 | 10.9 | 0.167 | 0.4438 | 0.1 |
| 95 | 3.98 | 10.9 | 0.153 | 0.4534 | 0.0 |
| 96 | 4.02 | 10.8 | 0.135 | 0.4660 | 0.0 |
| 97 | 4.06 | 10.8 | 0.153 | 0.4812 | 0.0 |
| 98 | 4.10 | 10.8 | 0.152 | 0.4805 | 0.0 |
| 99 | 4.16 | 10.8 | 0.166 | 0.5383 | 0.0 |
| 100 | 4.22 | 10.8 | 0.168 | 0.5593 | 0.0 |
| 101 | 4.27 | 10.8 | 0.156 | 0.4909 | 0.0 |
| 102 | 4.31 | 10.8 | 0.193 | 0.5145 | 0.1 |
| 103 | 4.36 | 10.8 | 0.139 | 0.5110 | 0.0 |
| 104 | 4.39 | 10.8 | 0.135 | 0.5097 | 0.0 |
| 105 | 4.45 | 10.8 | 0.147 | 0.5217 | 0.0 |
| 106 | 4.50 | 10.8 | 0.161 | 0.4955 | 0.0 |
| 107 | 4.53 | 10.7 | 0.143 | 0.5388 | 0.0 |
| 108 | 4.59 | 10.7 | 0.170 | 0.5298 | 0.0 |
| 109 | 4.64 | 10.7 | 0.176 | 0.5298 | 0.0 |
| 110 | 4.68 | 10.7 | 0.150 | 0.5450 | 0.0 |
| 111 | 4.72 | 10.7 | 0.150 | 0.5450 | 0.0 |
| 112 | 4.77 | 10.7 | 0.182 | 0.5237 | 0.0 |
| 113 | 4.83 | 10.7 | 0.175 | 0.5382 | 0.0 |
| 114 | 4.90 | 10.7 | 0.219 | 0.5088 | 0.1 |
| 115 | 4.95 | 10.7 | 0.180 | 0.5484 | 0.0 |
| 116 | 4.99 | 10.6 | 0.172 | 0.5715 | 0.0 |
| 117 | 5.09 | 10.6 | 0.168 | 0.5286 | 0.0 |
| 118 | 5.12 | 10.6 | 0.132 | 0.4839 | 0.0 |
| 119 | 5.16 | 10.6 | 0.129 | 0.5297 | 0.0 |
| 120 | 5.21 | 10.6 | 0.184 | 0.5149 | 0.0 |
| 121 | 5.26 | 10.6 | 0.161 | 0.5003 | 0.0 |
| 122 | 5.31 | 10.6 | 0.134 | 0.5385 | 0.0 |
| 123 | 5.35 | 10.6 | 0.128 | 0.5022 | 0.0 |
| 124 | 5.39 | 10.6 | 0.143 | 0.5548 | 0.0 |
| 125 | 5.42 | 10.5 | 0.145 | 0.5246 | 0.0 |
| 126 | 5.47 | 10.5 | 0.154 | 0.5391 | 0.0 |
| 127 | 5.53 | 10.5 | 0.200 | 0.5196 | 0.1 |
| 128 | 5.59 | 10.5 | 0.139 | 0.5298 | 0.0 |
| 129 | 5.68 | 10.5 | 0.136 | 0.6045 | 0.0 |
| 130 | 5.75 | 10.5 | 0.204 | 0.6252 | 0.0 |
| 131 | 5.84 | 10.4 | 0.156 | 0.6717 | 0.0 |
| 132 | 5.89 | 10.4 | 0.089 | 0.6590 | 0.0 |
| 133 | 5.93 | 10.4 | 0.169 | 0.7028 | 0.0 |
| 134 | 5.99 | 10.4 | 0.146 | 0.6455 | 0.0 |
| 135 | 6.07 | 10.4 | 0.200 | 0.6631 | 0.0 |
| 136 | 6.12 | 10.4 | 0.220 | 0.6556 | 0.1 |
| 137 | 6.18 | 10.4 | 0.162 | 0.6506 | 0.0 |
| 138 | 6.24 | 10.3 | 0.126 | 0.6471 | 0.0 |
| 139 | 6.31 | 10.3 | 0.161 | 0.6956 | 0.0 |
| 140 | 6.36 | 10.3 | 0.142 | 0.6560 | 0.0 |
| 141 | 6.42 | 10.3 | 0.114 | 0.7012 | 0.0 |
| 142 | 6.62 | 10.2 | 0.104 | 0.7222 | 0.0 |
| 143 | 6.68 | 10.2 | 0.166 | 0.6950 | 0.0 |
| 144 | 6.73 | 10.2 | 0.150 | 0.6646 | 0.0 |
| 145 | 6.79 | 10.2 | 0.175 | 0.6606 | 0.0 |
| 146 | 6.85 | 10.2 | 0.178 | 0.6246 | 0.0 |
| 147 | 6.91 | 10.1 | 0.158 | 0.6251 | 0.0 |
| 148 | 6.97 | 10.1 | 0.174 | 0.6487 | 0.0 |
| 149 | 7.04 | 10.1 | 0.171 | 0.6538 | 0.0 |
| 150 | 7.10 | 10.1 | 0.203 | 0.6365 | 0.0 |
| 151 | 7.18 | 10.1 | 0.163 | 0.6167 | 0.0 |
| 152 | 7.26 | 10.0 | 0.186 | 0.7840 | 0.0 |
| 153 | 7.38 | 10.0 | 0.116 | 0.6620 | 0.0 |
| 154 | 7.46 | 10.0 | 0.152 | 0.5882 | 0.0 |
| 155 | 7.54 | 10.0 | 0.181 | 0.6421 | 0.0 |
| 156 | 7.64 | 9.9 | 0.151 | 0.6166 | 0.0 |
| 157 | 7.72 | 9.9 | 0.118 | 0.6345 | 0.0 |
| 158 | 7.81 | 9.9 | 0.142 | 0.6938 | 0.0 |
| 159 | 7.99 | 9.8 | 0.252 | 0.8495 | 0.1 |
| 160 | 8.12 | 9.8 | 0.183 | 0.9066 | 0.0 |
| 161 | 8.31 | 9.7 | 0.151 | 0.9026 | 0.0 |
| 162 | 8.58 | 9.6 | 0.099 | 0.8041 | 0.0 |
| 163 | 8.71 | 9.6 | 0.090 | 0.8701 | 0.0 |
| 164 | 9.01 | 9.5 | 0.257 | 0.5374 | 0.1 |
| 165 | 9.26 | 9.4 | 0.326 | 0.8208 | 0.1 |
| 166 | 9.32 | 9.4 | 0.295 | 0.6935 | 0.1 |
| 167 | 9.46 | 9.3 | 0.259 | 0.6693 | 0.1 |
| 168 | 9.64 | 9.2 | 0.168 | 0.5940 | 0.0 |
| 169 | 9.74 | 9.2 | 0.113 | 0.4710 | 0.0 |
| 170 | 9.88 | 9.2 | 0.171 | 0.5251 | 0.0 |
| 171 | 10.03 | 9.1 | 0.169 | 0.5976 | 0.0 |
| 172 | 10.20 | 9.0 | 0.123 | 0.5544 | 0.0 |
| 173 | 10.30 | 9.0 | 0.228 | 0.6059 | 0.1 |
| 174 | 10.54 | 8.9 | 0.163 | 0.5055 | 0.0 |
| 175 | 10.62 | 8.9 | 0.154 | 0.4559 | 0.0 |
| 176 | 10.68 | 8.9 | 0.233 | 0.5220 | 0.1 |
| 177 | 10.93 | 8.8 | 0.075 | 0.4981 | 0.0 |
| 178 | 11.01 | 8.7 | 0.104 | 0.5156 | 0.0 |
| 179 | 11.06 | 8.7 | 0.160 | 0.5178 | 0.0 |
| 180 | 11.16 | 8.7 | 0.187 | 0.6033 | 0.0 |
| 181 | 11.31 | 8.6 | 0.134 | 0.5402 | 0.0 |
| 182 | 11.48 | 8.5 | 0.205 | 0.4793 | 0.1 |
| 183 | 11.57 | 8.5 | 0.196 | 0.4907 | 0.0 |
| 184 | 11.78 | 8.4 | 0.251 | 0.5629 | 0.1 |
| 185 | 11.92 | 8.4 | 0.372 | 0.5215 | 0.2 |
| 186 | 12.12 | 8.3 | 0.320 | 0.6369 | 0.1 |
| 187 | 12.23 | 8.2 | 0.258 | 0.6707 | 0.1 |
| 188 | 12.60 | 8.1 | 0.234 | 0.4932 | 0.1 |
| 189 | 12.90 | 8.0 | 0.450 | 0.4334 | 0.3 |
| 190 | 13.60 | 7.7 | 0.185 | 0.3525 | 0.0 |
| 191 | 14.25 | 7.4 | 0.097 | 0.2749 | 0.0 |
| 192 | 14.53 | 7.3 | 0.021 | 0.7774 | 0.0 |

The heat capacity comes to 2.01 MJ/(m³ K), and the last column to 0.0502 W/(m K). The mean mode moves at 0.18 km/s and has a width of 0.43 THz, against a mean spacing between branches of 14.54/192 = 0.076 THz. Weighted by the particle conductivity, the median speed is 0.92 km/s, the median lifetime 4.6 ps and the median mean free path 4.7 nm.

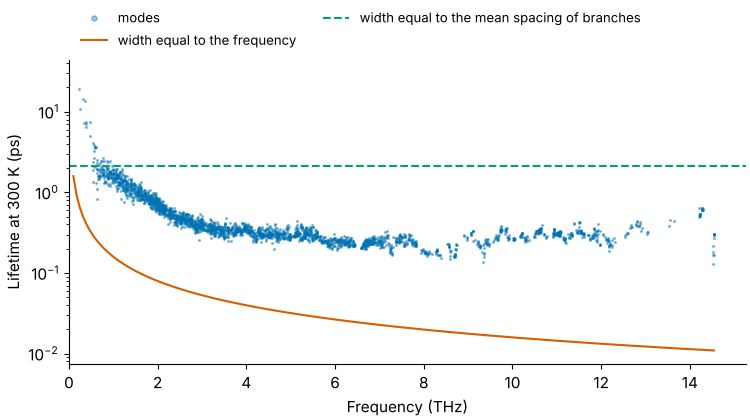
The lifetimes at 300 K of 2,500 modes of S73, picked at random from the mesh's distinct wave vectors. Modes below the dashed line overlap their neighbours, as do some above it where branches crowd. Below the solid line a mode would hardly oscillate, and none of those drawn lies there.

#### The conductivity

Conductivities are in W/(m K). x, y and z are the Cartesian axes in which the conventional cell's unit vectors are a = (1.000, 0.000, 0.000), b = (0.101, 0.995, 0.000), c = (0.167, 0.304, 0.938).

| T (K) | xx | yy | zz | yz | xz | xy | Mean as particles | Mean between branches | Mean in total | Width ÷ frequency, capped at 100%, mean by heat capacity |
| --- | --- | --- | --- | --- | --- | --- | --- | --- | --- | --- |
| 50 | 0.520 | 0.462 | 0.414 | 0.021 | 0.015 | −0.012 | 0.360 | 0.105 | 0.465 | 1.6% |
| 100 | 0.404 | 0.360 | 0.318 | 0.007 | 0.012 | −0.006 | 0.156 | 0.205 | 0.361 | 3.6% |
| 150 | 0.398 | 0.353 | 0.315 | 0.003 | 0.012 | −0.005 | 0.101 | 0.255 | 0.356 | 5.4% |
| 200 | 0.398 | 0.355 | 0.320 | 0.001 | 0.012 | −0.004 | 0.075 | 0.282 | 0.358 | 7.1% |
| 300 | 0.398 | 0.360 | 0.328 | −0.003 | 0.011 | −0.004 | 0.050 | 0.312 | 0.362 | 10.6% |
| 400 | 0.396 | 0.363 | 0.333 | −0.005 | 0.010 | −0.004 | 0.038 | 0.326 | 0.364 | 14.1% |
| 500 | 0.393 | 0.364 | 0.337 | −0.006 | 0.009 | −0.005 | 0.030 | 0.334 | 0.365 | 17.5% |
| 600 | 0.389 | 0.365 | 0.339 | −0.008 | 0.008 | −0.005 | 0.025 | 0.339 | 0.364 | 21.0% |
| 750 | 0.384 | 0.364 | 0.341 | −0.009 | 0.006 | −0.005 | 0.020 | 0.343 | 0.363 | 26.2% |
| 900 | 0.378 | 0.363 | 0.342 | −0.010 | 0.005 | −0.006 | 0.017 | 0.344 | 0.361 | 31.5% |

At 300 K the principal values are 0.326, 0.359 and 0.400, and the terms between branches give 86% of the mean. From 300 to 600 K the mean goes as T to the power 0.01, where particles with a classical heat capacity would give −1. The value at 50 K hangs on few modes, and is the least sure.

With the heat capacity C, the mean conductivity gives the diffusivity κ/C, which sets how fast a change of temperature spreads, and the effusivity √(κC), which sets how much heat a surface takes up.

| T (K) | κ (W/(m K)) | C (MJ/(m³ K)) | Diffusivity (mm²/s) | Effusivity (W √s/(m² K)) |
| --- | --- | --- | --- | --- |
| 100 | 0.361 | 1.42 | 0.254 | 720 |
| 300 | 0.362 | 2.01 | 0.180 | 850 |
| 600 | 0.364 | 2.12 | 0.172 | 880 |

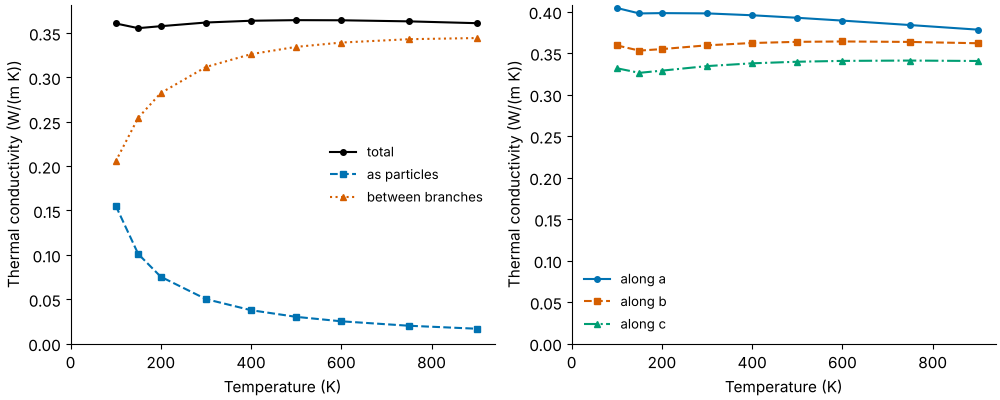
The lattice's thermal conductivity of S73, from the first run (on a mesh, with Lorentzian lines), as the mean over directions with its two parts (left), and in total along the conventional cell's axes (right).

#### Which phonons carry it

| Frequency (THz) | Particle conductivity at 300 K (mW/(m K)) |
| --- | --- |
| 0.00 to 0.73 | 34.6 |
| 0.73 to 1.45 | 6.8 |
| 1.45 to 2.18 | 2.6 |
| 2.18 to 2.91 | 1.3 |
| 2.91 to 3.64 | 0.9 |
| 3.64 to 4.36 | 0.6 |
| 4.36 to 5.09 | 0.6 |
| 5.09 to 5.82 | 0.4 |
| 5.82 to 6.54 | 0.3 |
| 6.54 to 7.27 | 0.3 |
| 7.27 to 8.00 | 0.2 |
| 8.00 to 8.72 | 0.1 |
| 8.72 to 9.45 | 0.3 |
| 9.45 to 10.18 | 0.2 |
| 10.18 to 10.91 | 0.2 |
| 10.91 to 11.63 | 0.2 |
| 11.63 to 12.36 | 0.4 |
| 12.36 to 13.09 | 0.3 |
| 13.09 to 13.81 | 0.1 |
| 13.81 to 14.54 | 0.0 |

| Mean free path up to (nm) | Share of the particle conductivity |
| --- | --- |
| 0.030 | 0.3% |
| 0.060 | 3.0% |
| 0.12 | 9.9% |
| 0.24 | 16.9% |
| 0.48 | 24.1% |
| 0.96 | 30.2% |
| 1.9 | 37.0% |
| 3.9 | 46.7% |
| 7.7 | 64.5% |
| 15 | 75.3% |

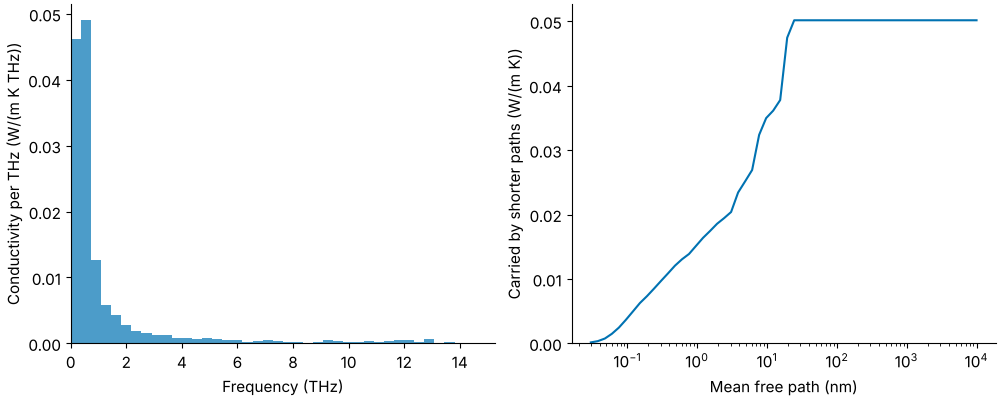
Which phonons of S73 carry the particle part of the conductivity at 300 K, by frequency (left) and accumulated over mean free path (right). Half of it comes from under 0.5 THz, and half from paths shorter than 4.7 nm.

Walls a distance L apart add a rate of about v/L to each mode. This is the mean conductivity with them, taking the terms between branches as unchanged, beside that of an isotopically pure crystal.

| T (K) | Large crystal | L = 10 nm | L = 30 nm | L = 100 nm | L = 1,000 nm | No isotopes |
| --- | --- | --- | --- | --- | --- | --- |
| 100 | 0.361 | 0.277 | 0.305 | 0.334 | 0.357 | 0.361 |
| 300 | 0.362 | 0.346 | 0.354 | 0.359 | 0.362 | 0.362 |
| 600 | 0.364 | 0.359 | 0.362 | 0.364 | 0.364 | 0.364 |

#### Convergence

At 300 K, as means over directions in W/(m K):

| Run | Wave vectors | Range of the constants (Å) | As particles | Between branches | Total |
| --- | --- | --- | --- | --- | --- |
| Main | 72 | 5.70 | 0.050 | 0.312 | 0.362 |
| Coarser mesh | 24 | 5.70 | 0.032 | 0.313 | 0.345 |
| Coarser mesh and shorter range | 24 | 4.67 | 0.031 | 0.313 | 0.344 |

The runs' differences give an error bar on the mean at 300 K. Where the finer mesh gives more, what a mesh misses is taken to go as its spacing.

| Source | Arithmetic | Change (W/(m K)) |
| --- | --- | --- |
| Mesh, carried on to an endless one | (0.362 − 0.345)/(∛(72/24) − 1) | 0.038 |
| Range of the constants | 0.344 − 0.345 | −0.001 |

The root of the sum of their squares is 0.038 W/(m K).

A finite mesh misses the longest sound waves, and relaxation times treat collisions that keep the crystal momentum as if they resisted the flow. Both tend to make the value too low, and leaving out four-phonon scattering and defects makes it too high.

### The polymorph's values

At 300 K the mean is 0.36 ± 0.04 W/(m K). That bar is the mean's alone, and covers the mesh and the range of the third-order constants, but those constants weren't tested against DFT for S73. It doesn't cover the harmonic supercell's size, four-phonon scattering, the shift of frequencies with temperature or defects, which may matter more.

At 300 K S73 conducts 0.398, 0.359 and 0.334 W/(m K) along its conventional axes a, b and c. Half of its particle part comes from mean free paths under 4.7 nm, and grains of 30 nm would bring the mean down to 0.354 W/(m K).

In S73 the modes' widths at 300 K average 11% of their frequencies, counting none as over 100%, and modes wider than their frequency hold 0.0% of the heat capacity. The theory takes the widths to be small, so the value is far rougher than its bar. This is the lattice's part alone. If it is a metal, as in the DFT that relaxed it, the electrons carry heat too and scatter the phonons, and both are left out. In S73 46% of the rms force at 300 K isn't harmonic, so its values at that temperature and above are rough. No separate long-range electric term is added to the phonons, so the splitting of longitudinal from transverse optical modes is missing at Γ and rough near it. The values are for a perfect crystal, and assume that the phase survives at each temperature.

The terms between branches here have Lorentzian lines, which overstate the pairs of modes that lie far apart in frequency. A rough test took the modes as damped oscillators instead, with 16 wave vectors, a small supercell and the widths found before. At 300 K it lowers the mean conductivity of S73 by 6%, or 8% in the worst direction. So the values with Lorentzians are probably too high by about that much, which their bars don't cover.

## Inelastic neutron scattering of polymorph S73

The phonons here are calculated in the learned interatomic potential that was used for the structure search.

A neutron that creates a phonon loses that phonon's energy, so the scattering at each momentum transfer Q maps the spectrum. For one mode of angular frequency ω and eigenvector e, the strength is |Σ b·exp(−Q·U·Q/2)·(Q·e)/√m|²·(n + 1)·ħ/(2ω). Σ runs over the primitive cell's N atoms, b is the natural element's coherent scattering length in pymatgen's table, U the atom's mean square displacement, m its mass and n the mode's occupation. The dynamical matrix is taken at Q with the atoms' positions in its phases, so e already holds the phase factor through which the atoms interfere. S(Q, E) is the sum of the strengths in an energy bin, averaged over the directions of Q, and divided by N and by the bin's width. Modes under 0.1 THz are left out.

### Polymorph S73

The phonons are the learned potential's, from a supercell of 2496 atoms. In each of 40 shells of Q, 0.25 1/Å thick, 100 vectors were drawn at random. The table gives S(Q, E) in thousandths of fm² per meV and atom, averaged over ranges of Q in 1/Å. Empty rows are skipped. Below the optical modes the scattering comes from few of the vectors, and is the least sure. Warming fills the low modes, but its thermal factor also weakens every one-phonon line, so the warm spectrum can lie under the cold one at high energies.

| Energy (meV) | 20 K, Q 0 to 2 | 20 K, Q 2 to 4 | 20 K, Q 4 to 6 | 20 K, Q 6 to 8 | 20 K, Q 8 to 10 | 300 K, Q 2 to 10 |
| --- | --- | --- | --- | --- | --- | --- |
| 0.0 to 1.6 | 1.6 | 27.2 | 74.9 | 128.2 | 200.0 | 510.9 |
| 1.6 to 3.1 | 6.5 | 99.7 | 242.6 | 432.5 | 633.2 | 1120.6 |
| 3.1 to 4.7 | 9.0 | 117.4 | 284.4 | 519.3 | 773.3 | 988.6 |
| 4.7 to 6.3 | 8.0 | 100.2 | 236.1 | 436.3 | 655.9 | 678.7 |
| 6.3 to 7.8 | 6.2 | 78.7 | 186.2 | 344.6 | 501.2 | 443.1 |
| 7.8 to 9.4 | 5.5 | 61.4 | 149.2 | 265.3 | 390.8 | 287.8 |
| 9.4 to 10.9 | 4.6 | 50.2 | 118.2 | 213.9 | 305.8 | 194.7 |
| 10.9 to 12.5 | 4.8 | 47.3 | 115.9 | 200.9 | 291.2 | 158.2 |
| 12.5 to 14.1 | 4.9 | 45.5 | 110.8 | 192.2 | 267.6 | 134.4 |
| 14.1 to 15.6 | 4.0 | 32.9 | 81.1 | 136.4 | 194.6 | 91.4 |
| 15.6 to 17.2 | 3.7 | 30.1 | 72.6 | 127.2 | 175.3 | 76.7 |
| 17.2 to 18.8 | 4.0 | 29.1 | 72.7 | 124.9 | 173.1 | 71.6 |
| 18.8 to 20.3 | 3.6 | 25.5 | 64.9 | 109.8 | 152.0 | 60.5 |
| 20.3 to 21.9 | 3.8 | 25.7 | 63.4 | 110.8 | 148.9 | 56.6 |
| 21.9 to 23.5 | 4.1 | 25.0 | 60.5 | 106.5 | 143.2 | 52.2 |
| 23.5 to 25.0 | 3.7 | 20.5 | 50.8 | 85.3 | 117.7 | 39.1 |
| 25.0 to 26.6 | 4.0 | 22.8 | 56.5 | 95.2 | 130.6 | 43.8 |
| 26.6 to 28.1 | 2.5 | 13.3 | 33.2 | 57.6 | 81.3 | 26.3 |
| 28.1 to 29.7 | 3.7 | 18.4 | 46.0 | 79.4 | 109.1 | 36.0 |
| 29.7 to 31.3 | 2.3 | 11.6 | 29.8 | 49.6 | 67.5 | 22.5 |
| 31.3 to 32.8 | 1.9 | 9.8 | 25.0 | 42.8 | 60.5 | 19.7 |
| 32.8 to 34.4 | 1.5 | 7.1 | 17.8 | 30.1 | 42.4 | 13.2 |
| 34.4 to 36.0 | 0.7 | 3.9 | 10.1 | 17.1 | 24.1 | 6.8 |
| 36.0 to 37.5 | 0.7 | 3.9 | 10.5 | 16.5 | 23.6 | 7.1 |
| 37.5 to 39.1 | 1.2 | 7.5 | 18.7 | 32.0 | 44.2 | 13.3 |
| 39.1 to 40.7 | 1.0 | 6.0 | 16.0 | 27.6 | 39.0 | 11.2 |
| 40.7 to 42.2 | 1.0 | 6.1 | 15.7 | 26.1 | 38.7 | 11.0 |
| 42.2 to 43.8 | 0.9 | 5.6 | 15.5 | 26.7 | 35.0 | 10.7 |
| 43.8 to 45.3 | 1.1 | 6.1 | 16.1 | 26.6 | 36.7 | 10.9 |
| 45.3 to 46.9 | 1.6 | 7.9 | 21.6 | 36.4 | 50.8 | 14.5 |
| 46.9 to 48.5 | 1.0 | 4.0 | 11.4 | 19.0 | 27.3 | 7.3 |
| 48.5 to 50.0 | 0.9 | 3.9 | 10.7 | 18.1 | 25.1 | 6.9 |
| 50.0 to 51.6 | 0.7 | 2.8 | 8.2 | 13.1 | 19.3 | 5.2 |
| 51.6 to 53.2 | 0.5 | 2.6 | 7.1 | 10.7 | 16.8 | 4.5 |
| 53.2 to 54.7 | 0.2 | 1.0 | 2.7 | 4.3 | 5.8 | 1.7 |
| 54.7 to 56.3 | 0.2 | 0.8 | 2.3 | 4.3 | 5.5 | 1.4 |
| 56.3 to 57.9 | 0.2 | 0.8 | 2.1 | 2.9 | 4.3 | 1.1 |
| 57.9 to 59.4 | 0.4 | 1.8 | 4.3 | 7.5 | 10.8 | 2.9 |
| 59.4 to 61.0 | 0.4 | 1.8 | 4.3 | 7.7 | 10.8 | 2.6 |

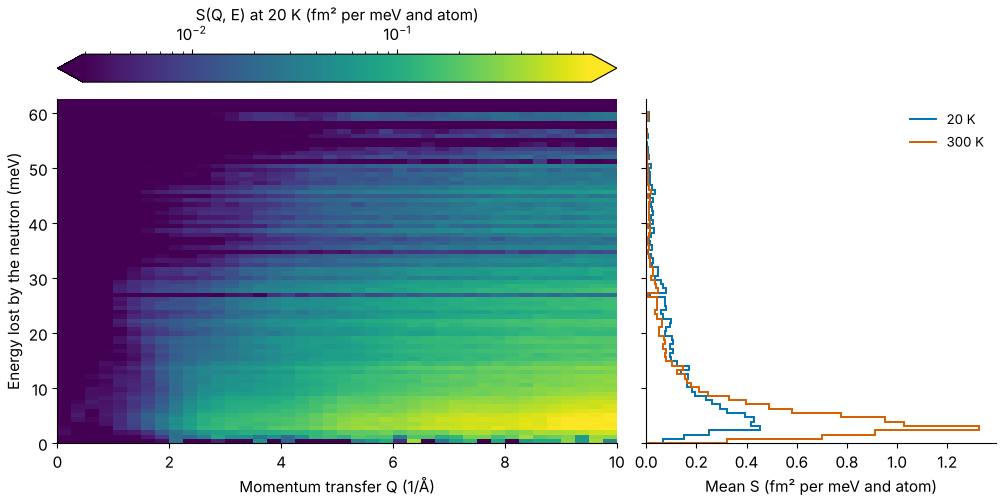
The coherent one-phonon scattering by a powder of S73 at 20 K (left, on a logarithmic scale), and its mean over Q from 2 to 10 1/Å at two temperatures (right). The speckle comes from sampling 100 vectors in each shell of Q.

These are the peaks of the mean spectrum at 20 K. A peak is a bin, 0.78 meV wide, that stands over three combined standard errors above the dip between it and any higher one. The search starts after the first bin that lies wholly above 0.1 THz, and at most the ten highest are listed.

| Energy (meV) | THz | S (fm² per meV and atom) | Standard error of S over ten batches of directions |
| --- | --- | --- | --- |
| 2.7 | 0.66 | 0.4538 | ±0.0074 |
| 13.7 | 3.31 | 0.1689 | ±0.0018 |
| 16.8 | 4.06 | 0.1072 | ±0.0011 |
| 18.4 | 4.44 | 0.1065 | ±0.0011 |
| 22.3 | 5.39 | 0.1006 | ±0.0012 |
| 24.6 | 5.95 | 0.0781 | ±0.0006 |
| 27.8 | 6.71 | 0.0793 | ±0.0009 |
| 31.7 | 7.66 | 0.0463 | ±0.0005 |
| 38.7 | 9.36 | 0.0320 | ±0.0007 |
| 45.7 | 11.06 | 0.0352 | ±0.0008 |

### Limits

As a test, six supercells were drawn from the harmonic phonons' own distribution of displacements, with zero-point motion. This is the rms force that the harmonic constants miss in them, as a share of the whole, at the first of 100, 300 and 600 K where it passes 40%. The test's supercell is smaller than the phonons', and has harmonic constants of its own. A large share need not shift an element's mean frequency much.

| T (K) | All atoms of S73 | F | K | Rb | Au | Hg | Tl |
| --- | --- | --- | --- | --- | --- | --- | --- |
| 300 | 46% | 48% | 53% | 59% | 36% | 45% | 41% |

The bars cover the sampling alone. Incoherent scattering, absorption, scattering by several phonons and the modes' widths are left out, as is which Q and E an instrument can reach. In S73 46% of the rms force at 300 K isn't harmonic, so its values at that temperature and above are rough. No separate long-range electric term is added to the phonons, so the splitting of longitudinal from transverse optical modes is missing at Γ and rough near it. Neutrons are strongly absorbed by natural Hg, and that absorption is left out.

## Powder patterns and thermal motion of polymorph S73

DFT here is VASP in r²SCAN+rVV10.

The phonons here are calculated in the learned interatomic potential that was used for the structure search.

A powder pattern is how a laboratory would recognise the phase. The lines' places follow from the cell by Bragg's law, λ = 2d sin θ, and their strengths from the structure factor F = Σ f·exp(−2π² g·U·g)·exp(2πi g·r), summed over the atoms. Here g is the reciprocal vector of length 1/d, r an atom's place, U its tensor of mean square displacements, and f its scattering strength. For X-rays f starts at the atomic number and falls with sin θ/λ, and for neutrons it's a fixed length, which doesn't grow with the atomic number. Both come from standard tables for neutral, natural atoms. The wavelength is set to λ = 1.5406 Å (copper Kα₁) throughout.

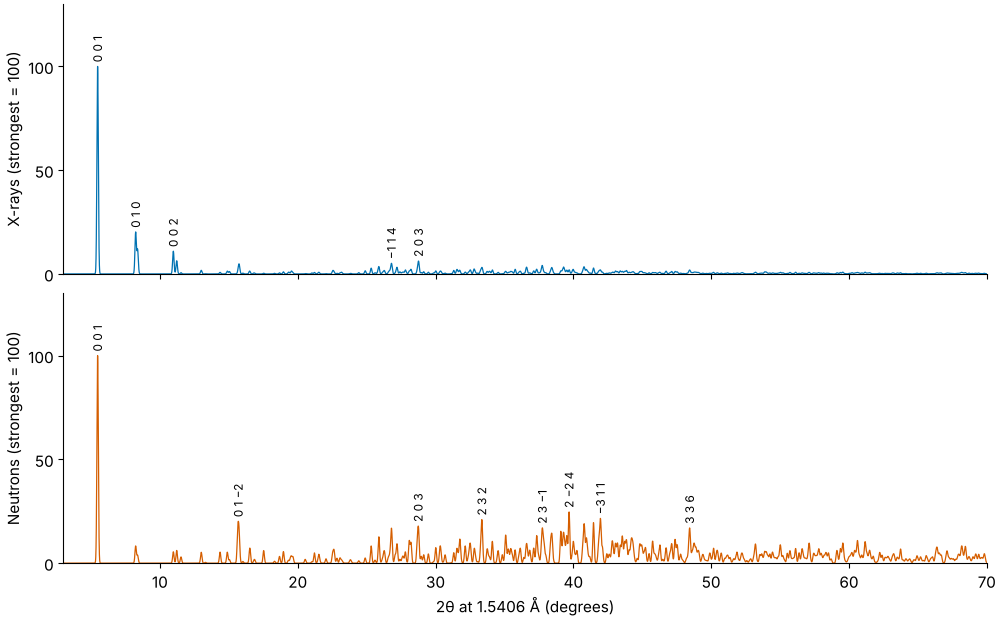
The calculated powder pattern of S73, for X-rays (top) and neutrons (bottom). Lines are given a full width of 0.12°, and some strong peaks are labelled, in the conventional cell of S73, by the reflection that adds the most at their top.

### Polymorph S73

DFT's static cell, in P1, has a = 6.885, b = 11.253 and c = 17.054 Å, with α = 71.4°, β = 79.8° and γ = 84.1°. The thermal strain comes from the learned potential's phonons in twelve strained cells. To first order it is the elastic compliance times Σ E·γ/V, where E is a mode's energy with its zero-point part, γ its Grüneisen tensor and V the volume. At 300 K that gives 0.60%, 0.67% and 0.91% along a, b and c. The cell then has a = 6.927, b = 11.328 and c = 17.209 Å, with α = 71.4°, β = 79.6° and γ = 83.9°, which is 2.1% larger in volume. The fractional coordinates are left as DFT's.

#### Thermal motion

An atom of mass m has U = Σ E·e·e*/(m·ω²), averaged over the mesh's wave vectors and summed over the branches, where E is a mode's energy with its zero-point part and e the atom's part of its eigenvector. These come from the learned potential's harmonic phonons, on a mesh of 10×6×4. A finite mesh misses a little of the longest waves' motion. At 300 K the distinct sites have the following, in Å², with B = 8π²U for the mean.

| Element and Wyckoff letter | x | y | z | Least U | Middle | Greatest | Mean U | B |
| --- | --- | --- | --- | --- | --- | --- | --- | --- |
| F a | 0.4210 | 0.3867 | 0.4725 | 0.0171 | 0.0285 | 0.0734 | 0.0397 | 3.13 |
| F a | 0.2962 | 0.6550 | 0.9710 | 0.0214 | 0.0250 | 0.0328 | 0.0264 | 2.08 |
| F a | 0.9883 | 0.9172 | 0.7995 | 0.0153 | 0.0228 | 0.0340 | 0.0240 | 1.90 |
| F a | 0.4728 | 0.1658 | 0.7879 | 0.0163 | 0.0240 | 0.0419 | 0.0274 | 2.16 |
| F a | 0.1223 | 0.8800 | 0.1871 | 0.0134 | 0.0356 | 0.0403 | 0.0298 | 2.35 |
| F a | 0.9223 | 0.5488 | 0.9018 | 0.0151 | 0.0249 | 0.0299 | 0.0233 | 1.84 |
| F a | 0.6746 | 0.1956 | 0.5556 | 0.0184 | 0.0230 | 0.0379 | 0.0265 | 2.09 |
| F a | 0.6600 | 0.7787 | 0.1175 | 0.0129 | 0.0168 | 0.0412 | 0.0236 | 1.86 |
| F a | 0.1442 | 0.7117 | 0.3987 | 0.0160 | 0.0313 | 0.0348 | 0.0274 | 2.16 |
| F a | 0.6450 | 0.5732 | 0.0513 | 0.0183 | 0.0200 | 0.0279 | 0.0221 | 1.74 |
| F a | 0.4589 | 0.9077 | 0.2753 | 0.0176 | 0.0227 | 0.0296 | 0.0233 | 1.84 |
| F a | 0.4047 | 0.6073 | 0.5540 | 0.0141 | 0.0260 | 0.0453 | 0.0285 | 2.25 |
| F a | 0.8983 | 0.0974 | 0.4403 | 0.0189 | 0.0285 | 0.0512 | 0.0329 | 2.59 |
| F a | 0.0401 | 0.3003 | 0.4993 | 0.0199 | 0.0232 | 0.0262 | 0.0231 | 1.82 |
| F a | 0.8988 | 0.2204 | 0.7028 | 0.0177 | 0.0239 | 0.0396 | 0.0271 | 2.14 |
| F a | 0.8040 | 0.1394 | 0.8931 | 0.0146 | 0.0232 | 0.0247 | 0.0208 | 1.64 |
| F a | 0.0569 | 0.6601 | 0.1249 | 0.0175 | 0.0195 | 0.0410 | 0.0260 | 2.05 |
| F a | 0.3312 | 0.0792 | 0.4426 | 0.0153 | 0.0313 | 0.0577 | 0.0348 | 2.74 |
| F a | 0.1397 | 0.9863 | 0.9545 | 0.0138 | 0.0239 | 0.0448 | 0.0275 | 2.17 |
| F a | 0.6092 | 0.3592 | 0.9595 | 0.0155 | 0.0297 | 0.0449 | 0.0300 | 2.37 |
| F a | 0.7242 | 0.7619 | 0.5952 | 0.0177 | 0.0227 | 0.0373 | 0.0259 | 2.04 |
| F a | 0.2384 | 0.8320 | 0.6048 | 0.0162 | 0.0429 | 0.0690 | 0.0427 | 3.37 |
| F a | 0.0817 | 0.2771 | 0.9493 | 0.0177 | 0.0204 | 0.0232 | 0.0205 | 1.62 |
| F a | 0.1889 | 0.5497 | 0.7170 | 0.0156 | 0.0348 | 0.0535 | 0.0346 | 2.73 |
| F a | 0.8115 | 0.7338 | 0.2718 | 0.0163 | 0.0210 | 0.0293 | 0.0222 | 1.75 |
| F a | 0.5988 | 0.9255 | 0.9070 | 0.0158 | 0.0209 | 0.0477 | 0.0281 | 2.22 |
| F a | 0.4312 | 0.0223 | 0.0856 | 0.0188 | 0.0243 | 0.0316 | 0.0249 | 1.97 |
| F a | 0.4370 | 0.7380 | 0.7595 | 0.0159 | 0.0329 | 0.0569 | 0.0352 | 2.78 |
| F a | 0.6281 | 0.5160 | 0.7189 | 0.0147 | 0.0299 | 0.0463 | 0.0303 | 2.39 |
| F a | 0.7609 | 0.5024 | 0.4760 | 0.0187 | 0.0219 | 0.0569 | 0.0325 | 2.57 |
| F a | 0.6686 | 0.9791 | 0.7070 | 0.0149 | 0.0288 | 0.0358 | 0.0265 | 2.09 |
| F a | 0.6792 | 0.9042 | 0.4177 | 0.0141 | 0.0251 | 0.0447 | 0.0280 | 2.21 |
| K a | 0.4237 | 0.1624 | 0.9417 | 0.0169 | 0.0227 | 0.0384 | 0.0260 | 2.05 |
| K a | 0.0322 | 0.8663 | 0.4771 | 0.0195 | 0.0274 | 0.0497 | 0.0322 | 2.54 |
| K a | 0.5476 | 0.7019 | 0.4025 | 0.0167 | 0.0221 | 0.0328 | 0.0239 | 1.88 |
| K a | 0.3517 | 0.8205 | 0.0491 | 0.0180 | 0.0202 | 0.0285 | 0.0222 | 1.75 |
| K a | 0.3345 | 0.9218 | 0.8198 | 0.0147 | 0.0223 | 0.0844 | 0.0405 | 3.20 |
| K a | 0.5534 | 0.9865 | 0.5547 | 0.0187 | 0.0212 | 0.0454 | 0.0284 | 2.24 |
| Rb a | 0.3340 | 0.5081 | 0.8707 | 0.0167 | 0.0225 | 0.0308 | 0.0233 | 1.84 |
| Rb a | 0.5233 | 0.3569 | 0.6387 | 0.0186 | 0.0224 | 0.0486 | 0.0299 | 2.36 |
| Rb a | 0.8739 | 0.7335 | 0.7415 | 0.0181 | 0.0215 | 0.0637 | 0.0344 | 2.72 |
| Rb a | 0.9101 | 0.7627 | 0.9690 | 0.0146 | 0.0213 | 0.0258 | 0.0206 | 1.63 |
| Rb a | 0.0659 | 0.5109 | 0.5479 | 0.0185 | 0.0355 | 0.0512 | 0.0351 | 2.77 |
| Rb a | 0.9112 | 0.3753 | 0.8059 | 0.0171 | 0.0176 | 0.0300 | 0.0216 | 1.71 |
| Au a | 0.0175 | 0.1446 | 0.3072 | 0.0145 | 0.0158 | 0.0276 | 0.0193 | 1.52 |
| Au a | 0.3985 | 0.5014 | 0.2523 | 0.0099 | 0.0132 | 0.0209 | 0.0147 | 1.16 |
| Au a | 0.6907 | 0.3186 | 0.2801 | 0.0085 | 0.0124 | 0.0196 | 0.0135 | 1.06 |
| Au a | 0.3875 | 0.2639 | 0.2172 | 0.0089 | 0.0132 | 0.0191 | 0.0138 | 1.09 |
| Au a | 0.0273 | 0.4207 | 0.2875 | 0.0099 | 0.0138 | 0.0187 | 0.0141 | 1.12 |
| Au a | 0.0575 | 0.3238 | 0.1444 | 0.0098 | 0.0158 | 0.0207 | 0.0154 | 1.22 |
| Au a | 0.7729 | 0.1666 | 0.1596 | 0.0108 | 0.0133 | 0.0269 | 0.0170 | 1.34 |
| Hg a | 0.7303 | 0.9268 | 0.1672 | 0.0104 | 0.0162 | 0.0286 | 0.0184 | 1.45 |
| Hg a | 0.9267 | 0.0863 | 0.0256 | 0.0113 | 0.0162 | 0.0229 | 0.0168 | 1.33 |
| Hg a | 0.2936 | 0.2917 | 0.3922 | 0.0125 | 0.0197 | 0.0292 | 0.0205 | 1.62 |
| Hg a | 0.2372 | 0.0602 | 0.1904 | 0.0097 | 0.0208 | 0.0261 | 0.0188 | 1.49 |
| Hg a | 0.3314 | 0.4961 | 0.0857 | 0.0127 | 0.0197 | 0.0372 | 0.0232 | 1.83 |
| Hg a | 0.7640 | 0.5816 | 0.1878 | 0.0100 | 0.0142 | 0.0211 | 0.0151 | 1.19 |
| Hg a | 0.5805 | 0.0645 | 0.3249 | 0.0111 | 0.0187 | 0.0255 | 0.0184 | 1.45 |
| Tl a | 0.4400 | 0.6739 | 0.6533 | 0.0125 | 0.0142 | 0.0178 | 0.0148 | 1.17 |
| Tl a | 0.7550 | 0.0599 | 0.7966 | 0.0137 | 0.0151 | 0.0156 | 0.0148 | 1.17 |
| Tl a | 0.1357 | 0.6841 | 0.2751 | 0.0096 | 0.0166 | 0.0229 | 0.0164 | 1.29 |
| Tl a | 0.8370 | 0.4007 | 0.0204 | 0.0098 | 0.0168 | 0.0185 | 0.0151 | 1.19 |
| Tl a | 0.7530 | 0.3392 | 0.4338 | 0.0131 | 0.0154 | 0.0253 | 0.0179 | 1.42 |
| Tl a | 0.0036 | 0.0859 | 0.5942 | 0.0196 | 0.0286 | 0.0319 | 0.0267 | 2.11 |

| T (K) | Mean U of F | Mean U of K | Mean U of Rb | Mean U of Au | Mean U of Hg | Mean U of Tl |
| --- | --- | --- | --- | --- | --- | --- |
| 0 | 0.0055 | 0.0043 | 0.0030 | 0.0014 | 0.0016 | 0.0015 |
| 100 | 0.0109 | 0.0105 | 0.0096 | 0.0053 | 0.0064 | 0.0060 |
| 200 | 0.0192 | 0.0195 | 0.0185 | 0.0103 | 0.0126 | 0.0118 |
| 300 | 0.0280 | 0.0289 | 0.0275 | 0.0154 | 0.0188 | 0.0176 |
| 400 | 0.0369 | 0.0383 | 0.0366 | 0.0205 | 0.0250 | 0.0234 |
| 600 | 0.0549 | 0.0572 | 0.0547 | 0.0307 | 0.0374 | 0.0351 |
| 900 | 0.0821 | 0.0857 | 0.0820 | 0.0460 | 0.0561 | 0.0527 |

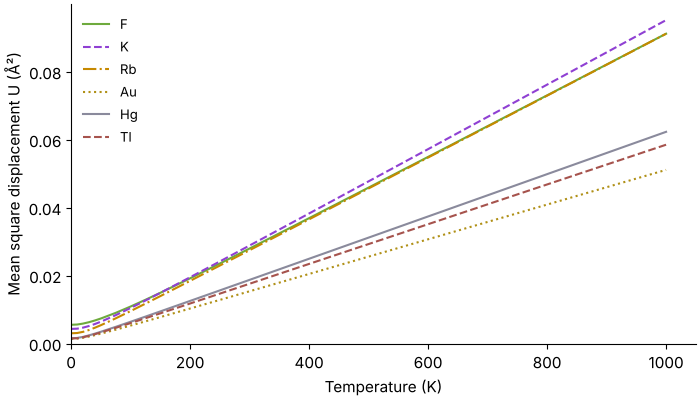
The harmonic mean square displacement along one direction in S73, averaged over directions and over each element's atoms. What remains at 0 K is zero-point motion.

#### The strongest X-ray line, worked through

For 0 0 1, d = 16.1104 Å, so 2θ = 5.48° and sin θ/λ = 0.0310 per Å. Each element's sum is over its atoms in the calculated cell of 64, and holds their phases and thermal factors.

| Element | f (electrons) | Sum, real part | Imaginary part |
| --- | --- | --- | --- |
| F | 8.93 | −0.728 | −4.178 |
| K | 18.66 | −0.438 | −0.576 |
| Rb | 36.56 | 0.362 | −3.911 |
| Au | 78.56 | 0.570 | 6.492 |
| Hg | 79.54 | 1.854 | 4.908 |
| Tl | 80.50 | −1.190 | −0.817 |

Adding f times each sum gives |F| = 650.5 electrons. The line's strength is |F|² times the number of equivalent reflections, 2, times the Lorentz and polarisation factor (1 + cos²2θ)/(sin²θ·cos θ) = 871.8. Neutrons have the same form without the factor 1 + cos²2θ.

#### Lines

From 2θ = 3.1° to 70°, 475 distinct reflections reach 1% of the strongest for X-rays or for neutrons. These are the 150 strongest. Reflections that overlap are listed apart.

| h k l | d (Å) | 2θ (°) | Equivalents | X-ray F (electrons) | X-ray strength (strongest = 100) | Neutron F (fm) | Neutron strength (strongest = 100) |
| --- | --- | --- | --- | --- | --- | --- | --- |
| 0 0 1 | 16.1104 | 5.48 | 2 | 650.5 | 100.0 | 53.1 | 100.0 |
| 0 1 0 | 10.7211 | 8.24 | 2 | 438.0 | 20.0 | 22.9 | 8.2 |
| 0 1 1 | 10.5408 | 8.38 | 2 | 339.4 | 11.6 | 15.6 | 3.7 |
| 0 0 2 | 8.0552 | 10.97 | 2 | 433.0 | 11.0 | 24.8 | 5.5 |
| 0 1 −1 | 7.8797 | 11.22 | 2 | 337.3 | 6.4 | 26.8 | 6.1 |
| 1 0 0 | 6.8041 | 13.00 | 2 | 204.9 | 1.7 | 28.7 | 5.2 |
| 1 1 1 | 6.1608 | 14.37 | 2 | 149.1 | 0.8 | 31.9 | 5.3 |
| 1 0 −1 | 5.9452 | 14.89 | 2 | 207.8 | 1.4 | 33.0 | 5.3 |
| 0 1 −2 | 5.6599 | 15.64 | 2 | 113.7 | 0.4 | 53.7 | 12.7 |
| 1 1 2 | 5.6332 | 15.72 | 2 | 242.0 | 1.7 | 34.8 | 5.3 |
| 0 2 1 | 5.6301 | 15.73 | 2 | 211.4 | 1.3 | 35.5 | 5.5 |
| 1 −1 0 | 5.6153 | 15.77 | 2 | 286.3 | 2.3 | 35.0 | 5.3 |
| 0 2 0 | 5.3605 | 16.52 | 2 | 152.9 | 0.6 | 30.8 | 3.8 |
| 1 1 −1 | 5.0552 | 17.53 | 2 | 122.5 | 0.3 | 41.4 | 6.0 |
| 1 1 3 | 4.7466 | 18.68 | 2 | 162.9 | 0.5 | 32.3 | 3.2 |
| 1 1 −2 | 4.1855 | 21.21 | 2 | 218.3 | 0.7 | 45.0 | 4.9 |
| −1 2 1 | 4.1234 | 21.53 | 2 | 227.6 | 0.8 | 40.3 | 3.8 |
| 1 1 4 | 3.9235 | 22.65 | 2 | 190.8 | 0.5 | 43.5 | 4.1 |
| 0 3 3 | 3.5136 | 25.33 | 2 | 470.7 | 2.3 | 67.3 | 7.8 |
| 2 0 1 | 3.4386 | 25.89 | 2 | 571.6 | 3.3 | 85.4 | 12.1 |
| 2 1 1 | 3.3924 | 26.25 | 2 | 298.5 | 0.9 | 44.4 | 3.2 |
| 0 1 5 | 3.3853 | 26.30 | 2 | 320.3 | 1.0 | 47.7 | 3.7 |
| 1 3 3 | 3.3363 | 26.70 | 2 | 360.3 | 1.2 | 50.1 | 3.9 |
| −1 1 4 | 3.3240 | 26.80 | 2 | 645.5 | 3.9 | 92.4 | 13.2 |
| 0 2 −3 | 3.3188 | 26.84 | 2 | 334.4 | 1.0 | 45.1 | 3.1 |
| 2 1 0 | 3.2920 | 27.06 | 2 | 167.9 | 0.3 | 47.9 | 3.5 |
| 1 1 5 | 3.2748 | 27.21 | 2 | 558.0 | 2.8 | 75.8 | 8.6 |
| 0 3 4 | 3.2056 | 27.81 | 2 | 465.2 | 1.9 | 60.8 | 5.3 |
| 2 1 3 | 3.1742 | 28.09 | 2 | 374.4 | 1.2 | 85.0 | 10.2 |
| 1 2 5 | 3.1596 | 28.22 | 2 | 273.9 | 0.6 | 48.8 | 3.3 |
| −1 3 1 | 3.1595 | 28.22 | 2 | 418.5 | 1.5 | 65.9 | 6.1 |
| 1 3 4 | 3.1111 | 28.67 | 2 | 394.6 | 1.3 | 82.0 | 9.1 |
| −1 2 4 | 3.1037 | 28.74 | 2 | 101.3 | 0.1 | 51.1 | 3.5 |
| 2 0 3 | 3.1003 | 28.77 | 2 | 640.5 | 3.3 | 79.5 | 8.5 |
| 2 −1 2 | 3.0277 | 29.48 | 2 | 330.2 | 0.8 | 58.5 | 4.4 |
| 1 3 −1 | 2.9747 | 30.02 | 2 | 426.6 | 1.3 | 75.4 | 7.1 |
| −1 3 3 | 2.9442 | 30.33 | 2 | 302.8 | 0.7 | 67.1 | 5.5 |
| 1 2 −3 | 2.9101 | 30.70 | 2 | 228.8 | 0.4 | 56.2 | 3.8 |
| 0 1 −5 | 2.8538 | 31.32 | 2 | 505.1 | 1.7 | 66.1 | 5.0 |
| −1 1 5 | 2.8344 | 31.54 | 2 | 314.6 | 0.7 | 60.4 | 4.1 |
| 2 −1 3 | 2.8147 | 31.77 | 2 | 154.8 | 0.2 | 66.5 | 5.0 |
| −2 2 1 | 2.7812 | 32.16 | 2 | 358.1 | 0.8 | 82.0 | 7.4 |
| 1 −1 5 | 2.7566 | 32.45 | 2 | 227.2 | 0.3 | 64.8 | 4.5 |
| 2 2 −1 | 2.7505 | 32.53 | 2 | 456.3 | 1.3 | 66.0 | 4.7 |
| −1 3 4 | 2.7266 | 32.82 | 2 | 364.2 | 0.8 | 68.0 | 4.9 |
| 1 4 3 | 2.6854 | 33.34 | 2 | 288.5 | 0.5 | 80.3 | 6.6 |
| 2 3 2 | 2.6827 | 33.37 | 2 | 352.4 | 0.7 | 88.8 | 8.1 |
| −2 1 3 | 2.6824 | 33.38 | 2 | 450.4 | 1.2 | 56.5 | 3.3 |
| 2 3 3 | 2.6548 | 33.73 | 2 | 397.0 | 0.9 | 73.4 | 5.4 |
| 0 3 −3 | 2.6266 | 34.11 | 2 | 308.5 | 0.5 | 62.9 | 3.9 |
| 2 −2 2 | 2.6251 | 34.13 | 2 | 507.9 | 1.4 | 83.2 | 6.8 |
| 1 4 4 | 2.5942 | 34.55 | 2 | 371.5 | 0.7 | 76.2 | 5.6 |
| 2 −1 4 | 2.5729 | 34.84 | 2 | 142.7 | 0.1 | 65.5 | 4.1 |
| 0 3 6 | 2.5561 | 35.08 | 2 | 367.5 | 0.7 | 99.6 | 9.3 |
| 1 3 6 | 2.5534 | 35.12 | 2 | 316.6 | 0.5 | 70.5 | 4.6 |
| 2 1 −3 | 2.5429 | 35.27 | 2 | 57.7 | 0.0 | 64.4 | 3.8 |
| 2 3 0 | 2.5301 | 35.45 | 2 | 457.7 | 1.1 | 79.8 | 5.8 |
| −1 4 1 | 2.5083 | 35.77 | 2 | 534.0 | 1.4 | 74.2 | 5.0 |
| −1 3 5 | 2.4893 | 36.05 | 2 | 397.3 | 0.8 | 63.7 | 3.6 |
| 1 −3 3 | 2.4824 | 36.15 | 2 | 502.9 | 1.2 | 87.0 | 6.7 |
| 2 −2 3 | 2.4558 | 36.56 | 2 | 434.8 | 0.9 | 66.8 | 3.9 |
| 1 4 5 | 2.4528 | 36.61 | 2 | 509.3 | 1.2 | 64.8 | 3.6 |
| −2 1 4 | 2.4392 | 36.82 | 2 | 307.9 | 0.4 | 78.4 | 5.3 |
| 2 0 −4 | 2.4199 | 37.12 | 2 | 441.3 | 0.9 | 88.9 | 6.6 |
| 1 2 7 | 2.4060 | 37.35 | 2 | 402.6 | 0.7 | 104.5 | 9.1 |
| 0 2 7 | 2.3983 | 37.47 | 2 | 260.9 | 0.3 | 64.1 | 3.4 |
| 2 1 6 | 2.3865 | 37.66 | 2 | 418.6 | 0.8 | 62.3 | 3.2 |
| 1 4 −1 | 2.3833 | 37.71 | 2 | 496.2 | 1.1 | 71.7 | 4.2 |
| 2 3 −1 | 2.3809 | 37.75 | 2 | 811.7 | 2.9 | 114.2 | 10.6 |
| 1 −2 5 | 2.3777 | 37.81 | 2 | 143.6 | 0.1 | 66.5 | 3.6 |
| 2 2 6 | 2.3733 | 37.88 | 2 | 332.6 | 0.5 | 90.5 | 6.6 |
| −2 3 2 | 2.3660 | 38.00 | 2 | 360.8 | 0.6 | 66.5 | 3.6 |
| 1 −4 1 | 2.3461 | 38.34 | 2 | 434.2 | 0.8 | 92.3 | 6.8 |
| 0 3 −4 | 2.3403 | 38.43 | 2 | 472.2 | 1.0 | 78.2 | 4.8 |
| −2 2 4 | 2.3389 | 38.46 | 2 | 345.7 | 0.5 | 78.4 | 4.9 |
| 2 2 −3 | 2.3028 | 39.08 | 2 | 491.6 | 1.0 | 132.0 | 13.4 |
| 2 4 2 | 2.2946 | 39.23 | 2 | 378.5 | 0.6 | 67.4 | 3.5 |
| 1 0 7 | 2.2911 | 39.29 | 2 | 706.2 | 2.0 | 109.6 | 9.1 |
| 1 4 6 | 2.2849 | 39.40 | 2 | 410.5 | 0.7 | 88.1 | 5.9 |
| 0 4 6 | 2.2784 | 39.52 | 2 | 486.8 | 1.0 | 106.0 | 8.4 |
| 2 −2 4 | 2.2692 | 39.69 | 2 | 535.0 | 1.1 | 167.3 | 20.9 |
| 3 0 0 | 2.2680 | 39.71 | 2 | 466.3 | 0.9 | 72.8 | 4.0 |
| 1 −3 4 | 2.2527 | 39.99 | 2 | 566.9 | 1.3 | 90.6 | 6.0 |
| 1 2 −5 | 2.2382 | 40.26 | 2 | 359.2 | 0.5 | 89.6 | 5.8 |
| 3 0 3 | 2.2167 | 40.67 | 2 | 412.1 | 0.6 | 66.7 | 3.2 |
| 2 3 −2 | 2.2124 | 40.75 | 2 | 605.2 | 1.4 | 82.1 | 4.8 |
| 1 −4 2 | 2.2107 | 40.78 | 2 | 411.9 | 0.6 | 70.1 | 3.5 |
| 1 4 −2 | 2.2105 | 40.79 | 2 | 518.8 | 1.0 | 94.9 | 6.4 |
| 3 −1 1 | 2.2020 | 40.95 | 2 | 484.2 | 0.9 | 79.8 | 4.5 |
| 2 0 −5 | 2.1764 | 41.46 | 2 | 625.9 | 1.4 | 122.5 | 10.4 |
| 2 4 5 | 2.1762 | 41.46 | 2 | 467.1 | 0.8 | 83.3 | 4.8 |
| −2 3 4 | 2.1571 | 41.84 | 2 | 376.1 | 0.5 | 83.2 | 4.7 |
| 0 2 −6 | 2.1510 | 41.97 | 2 | 125.7 | 0.1 | 68.3 | 3.2 |
| −3 1 1 | 2.1509 | 41.97 | 2 | 553.5 | 1.1 | 142.0 | 13.6 |
| 0 5 0 | 2.1442 | 42.11 | 2 | 495.3 | 0.9 | 103.1 | 7.1 |
| 0 2 8 | 2.1103 | 42.82 | 2 | 286.6 | 0.3 | 77.6 | 3.9 |
| 1 4 7 | 2.1101 | 42.82 | 2 | 276.6 | 0.3 | 77.9 | 4.0 |
| 3 0 −2 | 2.0996 | 43.05 | 2 | 280.4 | 0.3 | 74.0 | 3.5 |
| 0 1 8 | 2.0995 | 43.05 | 2 | 407.7 | 0.6 | 73.6 | 3.5 |
| 0 4 7 | 2.0919 | 43.21 | 2 | 543.6 | 1.0 | 106.9 | 7.3 |
| 2 3 7 | 2.0822 | 43.42 | 2 | 411.5 | 0.6 | 80.3 | 4.1 |
| −1 5 2 | 2.0773 | 43.53 | 2 | 400.9 | 0.5 | 87.8 | 4.9 |
| 1 5 0 | 2.0760 | 43.56 | 2 | 444.8 | 0.6 | 110.9 | 7.8 |
| 2 4 6 | 2.0688 | 43.72 | 2 | 590.6 | 1.1 | 122.8 | 9.5 |
| 3 1 5 | 2.0636 | 43.84 | 2 | 323.1 | 0.3 | 72.8 | 3.3 |
| −1 5 1 | 2.0624 | 43.86 | 2 | 452.4 | 0.7 | 75.1 | 3.5 |
| 3 1 −2 | 2.0480 | 44.19 | 2 | 269.9 | 0.2 | 82.8 | 4.2 |
| 3 2 5 | 2.0459 | 44.24 | 2 | 307.1 | 0.3 | 76.9 | 3.6 |
| 3 −2 1 | 2.0407 | 44.35 | 2 | 311.3 | 0.3 | 76.3 | 3.6 |
| 3 3 4 | 2.0207 | 44.82 | 2 | 448.5 | 0.6 | 93.3 | 5.2 |
| 1 −5 0 | 2.0155 | 44.94 | 2 | 404.1 | 0.5 | 83.4 | 4.2 |
| 0 0 8 | 2.0138 | 44.98 | 2 | 458.3 | 0.6 | 76.4 | 3.5 |
| −1 5 4 | 2.0076 | 45.13 | 2 | 359.1 | 0.4 | 79.2 | 3.7 |
| 2 −4 1 | 2.0028 | 45.24 | 2 | 258.7 | 0.2 | 74.4 | 3.3 |
| 1 2 −6 | 1.9923 | 45.49 | 2 | 448.4 | 0.6 | 88.5 | 4.6 |
| 3 0 −3 | 1.9817 | 45.75 | 2 | 298.9 | 0.3 | 96.2 | 5.4 |
| 2 −3 4 | 1.9813 | 45.76 | 2 | 371.1 | 0.4 | 86.0 | 4.3 |
| −3 2 2 | 1.9767 | 45.87 | 2 | 374.3 | 0.4 | 73.1 | 3.1 |
| 3 3 5 | 1.9596 | 46.29 | 2 | 464.7 | 0.6 | 113.4 | 7.3 |
| 2 4 −2 | 1.9264 | 47.14 | 2 | 526.8 | 0.8 | 116.1 | 7.4 |
| 0 4 8 | 1.9171 | 47.38 | 2 | 538.9 | 0.8 | 122.8 | 8.2 |
| 1 −4 4 | 1.9118 | 47.52 | 2 | 426.4 | 0.5 | 96.4 | 5.1 |
| 2 −2 6 | 1.9100 | 47.57 | 2 | 405.1 | 0.4 | 80.6 | 3.5 |
| 3 3 6 | 1.8777 | 48.44 | 2 | 584.2 | 0.9 | 124.6 | 8.2 |
| 1 −1 8 | 1.8765 | 48.47 | 2 | 516.7 | 0.7 | 93.5 | 4.6 |
| 3 −3 0 | 1.8718 | 48.60 | 2 | 415.0 | 0.4 | 83.9 | 3.7 |
| −3 3 1 | 1.8662 | 48.76 | 2 | 358.4 | 0.3 | 78.2 | 3.2 |
| 3 4 4 | 1.8655 | 48.78 | 2 | 296.9 | 0.2 | 83.6 | 3.6 |
| 1 5 −2 | 1.8613 | 48.89 | 2 | 421.9 | 0.4 | 97.4 | 4.9 |
| −2 4 5 | 1.8551 | 49.07 | 2 | 309.4 | 0.2 | 77.7 | 3.1 |
| 3 2 7 | 1.8253 | 49.92 | 2 | 300.1 | 0.2 | 88.0 | 3.9 |
| 0 6 5 | 1.8168 | 50.17 | 2 | 525.8 | 0.6 | 99.5 | 4.9 |
| 1 6 1 | 1.8077 | 50.44 | 2 | 304.2 | 0.2 | 80.2 | 3.2 |
| −2 5 2 | 1.7981 | 50.73 | 2 | 356.2 | 0.3 | 86.8 | 3.7 |
| −1 6 3 | 1.7608 | 51.88 | 2 | 389.6 | 0.3 | 89.8 | 3.8 |
| 0 6 7 | 1.6836 | 54.45 | 2 | 424.2 | 0.4 | 88.2 | 3.4 |
| 1 0 −9 | 1.6684 | 54.99 | 2 | 366.0 | 0.3 | 95.3 | 3.9 |
| 1 −6 1 | 1.6538 | 55.52 | 2 | 374.2 | 0.3 | 103.5 | 4.5 |
| −1 4 9 | 1.6304 | 56.39 | 2 | 295.6 | 0.2 | 92.5 | 3.5 |
| 1 3 −7 | 1.6245 | 56.61 | 2 | 345.8 | 0.2 | 94.6 | 3.7 |
| 2 1 10 | 1.6111 | 57.12 | 2 | 300.5 | 0.2 | 94.0 | 3.6 |
| 4 1 −2 | 1.5934 | 57.82 | 2 | 397.9 | 0.3 | 94.6 | 3.5 |
| −4 2 1 | 1.5815 | 58.30 | 2 | 217.2 | 0.1 | 91.8 | 3.3 |
| 1 3 11 | 1.5553 | 59.37 | 2 | 483.0 | 0.4 | 102.5 | 4.0 |
| −2 6 4 | 1.5511 | 59.55 | 2 | 455.8 | 0.3 | 116.5 | 5.1 |
| −1 5 9 | 1.5358 | 60.21 | 2 | 490.1 | 0.4 | 94.6 | 3.3 |
| −2 1 9 | 1.5265 | 60.61 | 2 | 315.2 | 0.2 | 95.3 | 3.3 |
| 3 6 5 | 1.5262 | 60.62 | 2 | 271.9 | 0.1 | 99.9 | 3.7 |
| 2 7 5 | 1.5136 | 61.18 | 2 | 431.5 | 0.3 | 98.6 | 3.5 |
| 1 3 −8 | 1.4903 | 62.24 | 2 | 394.5 | 0.2 | 103.8 | 3.8 |

### Limits

As a test, six supercells were drawn from the harmonic phonons' own distribution of displacements, with zero-point motion. This is the rms force that the harmonic constants miss in them, as a share of the whole, at the first of 100, 300 and 600 K where it passes 40%. The test's supercell is smaller than the phonons', and has harmonic constants of its own. A large share need not shift an element's mean frequency much.

| T (K) | All atoms of S73 | F | K | Rb | Au | Hg | Tl |
| --- | --- | --- | --- | --- | --- | --- | --- |
| 300 | 46% | 48% | 53% | 59% | 36% | 45% | 41% |

Texture, absorption, anomalous scattering and diffuse scattering are left out. Neutrons are strongly absorbed by natural Hg, and that absorption is left out. In S73 46% of the rms force at 300 K isn't harmonic, so its values at that temperature and above are rough. No separate long-range electric term is added to the phonons, so the splitting of longitudinal from transverse optical modes is missing at Γ and rough near it.

## Local structure and the atoms' vibrations of polymorph S73

The phonons here are calculated in the learned interatomic potential that was used for the structure search.

Total scattering and X-ray absorption fine structure see distances between atoms, blurred by vibration. Neighbours tend to move together, so the blur is less than their separate motions would give. For two atoms joined by the unit vector d, the mean square relative displacement is σ² = d·U₁·d + d·U₂·d − 2⟨(d·u₁)(d·u₂)⟩, where U is an atom's own mean square displacement and the last term is summed over all the phonons with their phases.

### Polymorph S73

The phonons are the learned potential's, from a supercell of 2496 atoms and a mesh of 10×6×4 wave vectors. Distances are those of its static structure, with no thermal expansion.

#### Near contacts

Each row is a set of contacts that symmetry makes equal, in the first shell of its two elements. Two elements are listed if their shortest distance is within 1.25 times the larger of their nearest-neighbour distances. A shell ends at the widest gap in their distances that begins within 1.35 times the shortest. σ² is in Å². The last column is the share of the two atoms' separate motion at 300 K that their moving together removes.

| Pair | Length (Å) | In the primitive cell | σ² at 20 K | σ² at 100 K | σ² at 200 K | σ² at 300 K | σ² at 450 K | σ² at 600 K | Correlation |
| --- | --- | --- | --- | --- | --- | --- | --- | --- | --- |
| K–F | 2.465 | 1 | 0.0049 | 0.0053 | 0.0071 | 0.0095 | 0.0133 | 0.0174 | 79% |
| K–F | 2.483 | 1 | 0.0047 | 0.0053 | 0.0071 | 0.0096 | 0.0135 | 0.0176 | 72% |
| K–F | 2.497 | 1 | 0.0053 | 0.0061 | 0.0085 | 0.0116 | 0.0165 | 0.0216 | 75% |
| K–F | 2.505 | 1 | 0.0052 | 0.0059 | 0.0082 | 0.0111 | 0.0158 | 0.0207 | 73% |
| K–F | 2.527 | 1 | 0.0052 | 0.0059 | 0.0082 | 0.0111 | 0.0158 | 0.0207 | 71% |
| K–F | 2.532 | 1 | 0.0060 | 0.0068 | 0.0097 | 0.0133 | 0.0192 | 0.0251 | 77% |
| K–F | 2.543 | 1 | 0.0057 | 0.0064 | 0.0091 | 0.0124 | 0.0177 | 0.0233 | 70% |
| K–F | 2.548 | 1 | 0.0057 | 0.0066 | 0.0093 | 0.0128 | 0.0183 | 0.0240 | 73% |
| K–F | 2.558 | 1 | 0.0056 | 0.0066 | 0.0096 | 0.0132 | 0.0190 | 0.0249 | 65% |
| K–F | 2.578 | 1 | 0.0061 | 0.0071 | 0.0102 | 0.0141 | 0.0203 | 0.0267 | 72% |
| K–F | 2.579 | 1 | 0.0057 | 0.0067 | 0.0097 | 0.0134 | 0.0192 | 0.0252 | 62% |
| K–F | 2.582 | 1 | 0.0060 | 0.0070 | 0.0101 | 0.0139 | 0.0201 | 0.0264 | 63% |
| K–F | 2.591 | 1 | 0.0061 | 0.0081 | 0.0126 | 0.0177 | 0.0257 | 0.0339 | 66% |
| K–F | 2.593 | 1 | 0.0066 | 0.0080 | 0.0121 | 0.0169 | 0.0245 | 0.0322 | 68% |
| K–F | 2.594 | 1 | 0.0060 | 0.0074 | 0.0109 | 0.0152 | 0.0219 | 0.0288 | 64% |
| K–F | 2.608 | 1 | 0.0065 | 0.0076 | 0.0113 | 0.0156 | 0.0226 | 0.0297 | 62% |
| K–F | 2.623 | 1 | 0.0070 | 0.0086 | 0.0133 | 0.0187 | 0.0272 | 0.0358 | 67% |
| K–F | 2.641 | 1 | 0.0074 | 0.0101 | 0.0163 | 0.0232 | 0.0339 | 0.0448 | 60% |
| K–F | 2.660 | 1 | 0.0074 | 0.0096 | 0.0152 | 0.0216 | 0.0315 | 0.0416 | 50% |
| K–F | 2.683 | 1 | 0.0073 | 0.0094 | 0.0148 | 0.0210 | 0.0306 | 0.0404 | 53% |
| K–F | 2.695 | 1 | 0.0076 | 0.0104 | 0.0168 | 0.0240 | 0.0351 | 0.0464 | 48% |
| K–F | 2.707 | 1 | 0.0079 | 0.0130 | 0.0224 | 0.0324 | 0.0477 | 0.0632 | 49% |
| K–F | 2.721 | 1 | 0.0084 | 0.0123 | 0.0205 | 0.0295 | 0.0434 | 0.0575 | 53% |
| K–F | 2.732 | 1 | 0.0070 | 0.0108 | 0.0179 | 0.0256 | 0.0375 | 0.0497 | 34% |
| K–F | 2.733 | 1 | 0.0073 | 0.0099 | 0.0159 | 0.0226 | 0.0330 | 0.0436 | 39% |
| K–F | 2.743 | 1 | 0.0091 | 0.0128 | 0.0214 | 0.0308 | 0.0454 | 0.0601 | 52% |
| K–F | 2.747 | 1 | 0.0073 | 0.0111 | 0.0185 | 0.0266 | 0.0391 | 0.0517 | 33% |
| K–F | 2.755 | 1 | 0.0075 | 0.0116 | 0.0196 | 0.0282 | 0.0415 | 0.0549 | 39% |
| K–F | 2.757 | 1 | 0.0097 | 0.0145 | 0.0248 | 0.0359 | 0.0531 | 0.0703 | 44% |
| K–F | 2.775 | 1 | 0.0097 | 0.0138 | 0.0234 | 0.0338 | 0.0498 | 0.0660 | 40% |
| K–F | 2.787 | 1 | 0.0109 | 0.0181 | 0.0318 | 0.0464 | 0.0688 | 0.0913 | 45% |
| K–F | 2.809 | 1 | 0.0106 | 0.0167 | 0.0292 | 0.0425 | 0.0628 | 0.0834 | 36% |
| K–F | 2.825 | 1 | 0.0083 | 0.0138 | 0.0238 | 0.0344 | 0.0508 | 0.0673 | 21% |
| K–F | 2.827 | 1 | 0.0100 | 0.0180 | 0.0320 | 0.0468 | 0.0693 | 0.0920 | 22% |
| K–F | 2.839 | 1 | 0.0123 | 0.0239 | 0.0434 | 0.0638 | 0.0949 | 0.1261 | 29% |
| K–F | 2.883 | 1 | 0.0138 | 0.0250 | 0.0456 | 0.0670 | 0.0997 | 0.1325 | 13% |
| K–F | 3.050 | 1 | 0.0132 | 0.0292 | 0.0543 | 0.0801 | 0.1193 | 0.1587 | −4% |
| K–F | 3.074 | 1 | 0.0143 | 0.0295 | 0.0547 | 0.0807 | 0.1202 | 0.1598 | −8% |
| Rb–F | 2.657 | 1 | 0.0050 | 0.0062 | 0.0092 | 0.0128 | 0.0185 | 0.0243 | 71% |
| Rb–F | 2.671 | 1 | 0.0051 | 0.0062 | 0.0091 | 0.0127 | 0.0183 | 0.0241 | 71% |
| Rb–F | 2.675 | 1 | 0.0051 | 0.0063 | 0.0095 | 0.0132 | 0.0192 | 0.0252 | 70% |
| Rb–F | 2.698 | 1 | 0.0057 | 0.0073 | 0.0113 | 0.0160 | 0.0233 | 0.0307 | 66% |
| Rb–F | 2.705 | 1 | 0.0054 | 0.0071 | 0.0110 | 0.0155 | 0.0225 | 0.0297 | 70% |
| Rb–F | 2.718 | 1 | 0.0057 | 0.0071 | 0.0110 | 0.0154 | 0.0224 | 0.0296 | 62% |
| Rb–F | 2.746 | 1 | 0.0059 | 0.0076 | 0.0120 | 0.0169 | 0.0247 | 0.0326 | 64% |
| Rb–F | 2.749 | 1 | 0.0051 | 0.0074 | 0.0119 | 0.0168 | 0.0245 | 0.0324 | 58% |
| Rb–F | 2.751 | 1 | 0.0065 | 0.0085 | 0.0137 | 0.0195 | 0.0285 | 0.0376 | 66% |
| Rb–F | 2.752 | 1 | 0.0061 | 0.0077 | 0.0120 | 0.0169 | 0.0247 | 0.0325 | 58% |
| Rb–F | 2.759 | 1 | 0.0057 | 0.0076 | 0.0120 | 0.0170 | 0.0248 | 0.0327 | 60% |
| Rb–F | 2.773 | 1 | 0.0064 | 0.0084 | 0.0133 | 0.0189 | 0.0277 | 0.0366 | 56% |
| Rb–F | 2.777 | 1 | 0.0067 | 0.0090 | 0.0145 | 0.0208 | 0.0304 | 0.0403 | 64% |
| Rb–F | 2.779 | 1 | 0.0065 | 0.0086 | 0.0138 | 0.0197 | 0.0288 | 0.0381 | 61% |
| Rb–F | 2.779 | 1 | 0.0062 | 0.0080 | 0.0127 | 0.0180 | 0.0264 | 0.0348 | 49% |
| Rb–F | 2.781 | 1 | 0.0062 | 0.0084 | 0.0134 | 0.0191 | 0.0280 | 0.0370 | 54% |
| Rb–F | 2.786 | 1 | 0.0074 | 0.0107 | 0.0179 | 0.0258 | 0.0380 | 0.0503 | 64% |
| Rb–F | 2.789 | 1 | 0.0052 | 0.0080 | 0.0131 | 0.0187 | 0.0273 | 0.0361 | 48% |
| Rb–F | 2.797 | 1 | 0.0064 | 0.0087 | 0.0141 | 0.0201 | 0.0294 | 0.0389 | 57% |
| Rb–F | 2.797 | 1 | 0.0073 | 0.0106 | 0.0177 | 0.0255 | 0.0375 | 0.0496 | 60% |
| Rb–F | 2.819 | 1 | 0.0069 | 0.0096 | 0.0158 | 0.0227 | 0.0333 | 0.0441 | 50% |
| Rb–F | 2.830 | 1 | 0.0063 | 0.0093 | 0.0153 | 0.0219 | 0.0321 | 0.0425 | 45% |
| Rb–F | 2.831 | 1 | 0.0076 | 0.0110 | 0.0185 | 0.0266 | 0.0392 | 0.0520 | 52% |
| Rb–F | 2.832 | 1 | 0.0075 | 0.0106 | 0.0176 | 0.0254 | 0.0374 | 0.0495 | 47% |
| Rb–F | 2.855 | 1 | 0.0073 | 0.0102 | 0.0170 | 0.0245 | 0.0360 | 0.0477 | 45% |
| Rb–F | 2.861 | 1 | 0.0081 | 0.0121 | 0.0207 | 0.0301 | 0.0444 | 0.0588 | 44% |
| Rb–F | 2.866 | 1 | 0.0082 | 0.0127 | 0.0219 | 0.0317 | 0.0469 | 0.0622 | 61% |
| Rb–F | 2.873 | 1 | 0.0080 | 0.0121 | 0.0207 | 0.0301 | 0.0444 | 0.0588 | 45% |
| Rb–F | 2.875 | 1 | 0.0077 | 0.0117 | 0.0200 | 0.0289 | 0.0427 | 0.0566 | 41% |
| Rb–F | 2.903 | 1 | 0.0066 | 0.0118 | 0.0206 | 0.0299 | 0.0442 | 0.0586 | 30% |
| Rb–F | 2.904 | 1 | 0.0084 | 0.0180 | 0.0328 | 0.0482 | 0.0715 | 0.0950 | 32% |
| Rb–F | 2.936 | 1 | 0.0097 | 0.0167 | 0.0298 | 0.0436 | 0.0648 | 0.0860 | 40% |
| Rb–F | 2.940 | 1 | 0.0082 | 0.0127 | 0.0218 | 0.0316 | 0.0467 | 0.0620 | 34% |
| Rb–F | 2.944 | 1 | 0.0084 | 0.0134 | 0.0233 | 0.0339 | 0.0502 | 0.0666 | 35% |
| Rb–F | 2.958 | 1 | 0.0105 | 0.0196 | 0.0356 | 0.0523 | 0.0777 | 0.1033 | 49% |
| Rb–F | 2.986 | 1 | 0.0122 | 0.0242 | 0.0447 | 0.0660 | 0.0984 | 0.1308 | 23% |
| Rb–F | 2.990 | 1 | 0.0086 | 0.0170 | 0.0308 | 0.0452 | 0.0671 | 0.0891 | 21% |
| Rb–F | 2.996 | 1 | 0.0109 | 0.0195 | 0.0353 | 0.0519 | 0.0772 | 0.1026 | 25% |
| Rb–F | 3.074 | 1 | 0.0117 | 0.0225 | 0.0413 | 0.0608 | 0.0905 | 0.1204 | 10% |
| Rb–F | 3.095 | 1 | 0.0085 | 0.0168 | 0.0302 | 0.0443 | 0.0657 | 0.0873 | 11% |
| Rb–F | 3.338 | 1 | 0.0203 | 0.0607 | 0.1177 | 0.1755 | 0.2626 | 0.3497 | −34% |
| Rb–F | 3.363 | 1 | 0.0122 | 0.0288 | 0.0540 | 0.0800 | 0.1193 | 0.1587 | −11% |
| Rb–F | 3.443 | 1 | 0.0129 | 0.0308 | 0.0580 | 0.0859 | 0.1282 | 0.1706 | −17% |
| Au–F | 2.164 | 1 | 0.0031 | 0.0034 | 0.0043 | 0.0056 | 0.0079 | 0.0102 | 84% |
| Hg–F | 2.107 | 1 | 0.0024 | 0.0025 | 0.0029 | 0.0035 | 0.0047 | 0.0060 | 87% |
| Hg–F | 2.160 | 1 | 0.0028 | 0.0030 | 0.0036 | 0.0046 | 0.0063 | 0.0081 | 83% |
| Hg–F | 2.160 | 1 | 0.0028 | 0.0030 | 0.0036 | 0.0046 | 0.0063 | 0.0081 | 89% |
| Hg–F | 2.186 | 1 | 0.0032 | 0.0035 | 0.0045 | 0.0059 | 0.0082 | 0.0106 | 88% |
| Hg–F | 2.189 | 1 | 0.0030 | 0.0032 | 0.0041 | 0.0052 | 0.0073 | 0.0094 | 80% |
| Hg–F | 2.194 | 1 | 0.0030 | 0.0033 | 0.0043 | 0.0056 | 0.0078 | 0.0101 | 86% |
| Hg–F | 2.206 | 1 | 0.0033 | 0.0036 | 0.0046 | 0.0060 | 0.0084 | 0.0109 | 80% |
| Hg–F | 2.256 | 1 | 0.0033 | 0.0036 | 0.0047 | 0.0062 | 0.0087 | 0.0113 | 77% |
| Hg–F | 2.260 | 1 | 0.0033 | 0.0038 | 0.0051 | 0.0067 | 0.0095 | 0.0124 | 75% |
| Hg–F | 2.278 | 1 | 0.0036 | 0.0040 | 0.0055 | 0.0073 | 0.0103 | 0.0135 | 82% |
| Hg–F | 2.292 | 1 | 0.0038 | 0.0044 | 0.0062 | 0.0085 | 0.0121 | 0.0158 | 84% |
| Hg–F | 2.300 | 1 | 0.0043 | 0.0050 | 0.0072 | 0.0099 | 0.0142 | 0.0186 | 74% |
| Hg–F | 2.313 | 1 | 0.0044 | 0.0052 | 0.0076 | 0.0105 | 0.0152 | 0.0199 | 71% |
| Hg–F | 2.322 | 1 | 0.0044 | 0.0053 | 0.0078 | 0.0108 | 0.0156 | 0.0205 | 71% |
| Hg–F | 2.412 | 1 | 0.0056 | 0.0071 | 0.0111 | 0.0157 | 0.0229 | 0.0302 | 69% |
| Hg–F | 2.413 | 1 | 0.0047 | 0.0059 | 0.0090 | 0.0125 | 0.0182 | 0.0239 | 68% |
| Hg–F | 2.440 | 1 | 0.0056 | 0.0073 | 0.0115 | 0.0164 | 0.0239 | 0.0316 | 68% |
| Hg–F | 2.444 | 1 | 0.0048 | 0.0073 | 0.0119 | 0.0170 | 0.0248 | 0.0328 | 52% |
| Hg–F | 2.469 | 1 | 0.0066 | 0.0111 | 0.0192 | 0.0279 | 0.0411 | 0.0546 | 37% |
| Hg–F | 2.590 | 1 | 0.0068 | 0.0106 | 0.0181 | 0.0262 | 0.0386 | 0.0512 | 55% |
| Hg–F | 2.618 | 1 | 0.0070 | 0.0110 | 0.0188 | 0.0273 | 0.0402 | 0.0534 | 40% |
| Hg–F | 2.640 | 1 | 0.0076 | 0.0126 | 0.0220 | 0.0320 | 0.0474 | 0.0629 | 30% |
| Hg–F | 2.769 | 1 | 0.0104 | 0.0245 | 0.0459 | 0.0679 | 0.1012 | 0.1346 | 4% |
| Tl–F | 2.101 | 1 | 0.0023 | 0.0023 | 0.0026 | 0.0031 | 0.0041 | 0.0052 | 89% |
| Tl–F | 2.122 | 1 | 0.0024 | 0.0025 | 0.0028 | 0.0034 | 0.0045 | 0.0057 | 89% |
| Tl–F | 2.127 | 1 | 0.0024 | 0.0025 | 0.0029 | 0.0035 | 0.0047 | 0.0059 | 89% |
| Tl–F | 2.145 | 1 | 0.0026 | 0.0026 | 0.0031 | 0.0038 | 0.0051 | 0.0065 | 88% |
| Tl–F | 2.147 | 1 | 0.0027 | 0.0028 | 0.0033 | 0.0041 | 0.0055 | 0.0070 | 88% |
| Tl–F | 2.149 | 1 | 0.0026 | 0.0027 | 0.0032 | 0.0040 | 0.0054 | 0.0069 | 90% |
| Tl–F | 2.152 | 1 | 0.0026 | 0.0027 | 0.0032 | 0.0040 | 0.0054 | 0.0069 | 88% |
| Tl–F | 2.153 | 1 | 0.0027 | 0.0029 | 0.0035 | 0.0044 | 0.0060 | 0.0077 | 89% |
| Tl–F | 2.159 | 1 | 0.0027 | 0.0028 | 0.0033 | 0.0041 | 0.0055 | 0.0071 | 86% |
| Tl–F | 2.159 | 1 | 0.0026 | 0.0028 | 0.0033 | 0.0041 | 0.0055 | 0.0070 | 87% |
| Tl–F | 2.165 | 1 | 0.0027 | 0.0028 | 0.0034 | 0.0042 | 0.0057 | 0.0073 | 85% |
| Tl–F | 2.168 | 1 | 0.0027 | 0.0028 | 0.0033 | 0.0042 | 0.0056 | 0.0072 | 86% |
| Tl–F | 2.170 | 1 | 0.0028 | 0.0030 | 0.0036 | 0.0046 | 0.0062 | 0.0080 | 84% |
| Tl–F | 2.177 | 1 | 0.0027 | 0.0029 | 0.0034 | 0.0043 | 0.0059 | 0.0075 | 85% |
| Tl–F | 2.178 | 1 | 0.0029 | 0.0031 | 0.0039 | 0.0050 | 0.0068 | 0.0088 | 86% |
| Tl–F | 2.179 | 1 | 0.0028 | 0.0029 | 0.0035 | 0.0044 | 0.0059 | 0.0076 | 87% |
| Tl–F | 2.192 | 1 | 0.0028 | 0.0030 | 0.0036 | 0.0046 | 0.0063 | 0.0081 | 85% |
| Tl–F | 2.194 | 1 | 0.0031 | 0.0034 | 0.0043 | 0.0057 | 0.0079 | 0.0102 | 83% |
| Tl–F | 2.214 | 1 | 0.0030 | 0.0032 | 0.0040 | 0.0052 | 0.0072 | 0.0092 | 84% |
| Tl–F | 2.287 | 1 | 0.0038 | 0.0043 | 0.0060 | 0.0081 | 0.0115 | 0.0151 | 77% |
| Tl–F | 2.320 | 1 | 0.0042 | 0.0049 | 0.0070 | 0.0096 | 0.0137 | 0.0180 | 74% |
| Tl–F | 2.373 | 1 | 0.0047 | 0.0058 | 0.0087 | 0.0121 | 0.0176 | 0.0231 | 69% |
| Tl–F | 2.435 | 1 | 0.0043 | 0.0052 | 0.0076 | 0.0105 | 0.0151 | 0.0198 | 76% |
| Tl–F | 2.502 | 1 | 0.0053 | 0.0076 | 0.0122 | 0.0174 | 0.0255 | 0.0337 | 52% |
| Tl–F | 2.566 | 1 | 0.0062 | 0.0098 | 0.0167 | 0.0241 | 0.0355 | 0.0471 | 59% |
| Tl–F | 2.645 | 1 | 0.0063 | 0.0116 | 0.0203 | 0.0296 | 0.0437 | 0.0580 | 42% |
| Tl–F | 2.717 | 1 | 0.0071 | 0.0119 | 0.0207 | 0.0301 | 0.0445 | 0.0591 | 25% |
| Tl–F | 2.820 | 1 | 0.0079 | 0.0145 | 0.0259 | 0.0378 | 0.0561 | 0.0745 | 29% |
| Au–Au | 2.668 | 1 | 0.0012 | 0.0018 | 0.0030 | 0.0044 | 0.0065 | 0.0086 | 84% |
| Au–Au | 2.676 | 1 | 0.0012 | 0.0018 | 0.0031 | 0.0045 | 0.0066 | 0.0088 | 80% |
| Au–Au | 2.676 | 1 | 0.0012 | 0.0019 | 0.0032 | 0.0046 | 0.0068 | 0.0090 | 77% |
| Au–Au | 2.700 | 1 | 0.0013 | 0.0019 | 0.0032 | 0.0046 | 0.0069 | 0.0091 | 74% |
| Au–Au | 2.714 | 1 | 0.0014 | 0.0021 | 0.0037 | 0.0054 | 0.0080 | 0.0106 | 76% |
| Au–Au | 2.735 | 1 | 0.0014 | 0.0022 | 0.0038 | 0.0055 | 0.0082 | 0.0109 | 70% |
| Au–Au | 2.763 | 1 | 0.0016 | 0.0029 | 0.0052 | 0.0077 | 0.0114 | 0.0152 | 74% |
| Au–Au | 2.810 | 1 | 0.0017 | 0.0032 | 0.0059 | 0.0087 | 0.0129 | 0.0171 | 68% |
| Au–Au | 2.901 | 1 | 0.0023 | 0.0050 | 0.0095 | 0.0140 | 0.0209 | 0.0278 | 59% |
| Au–Au | 2.917 | 1 | 0.0024 | 0.0055 | 0.0104 | 0.0154 | 0.0229 | 0.0305 | 56% |
| Au–Au | 2.920 | 1 | 0.0022 | 0.0048 | 0.0091 | 0.0135 | 0.0201 | 0.0268 | 50% |
| Au–Au | 2.923 | 1 | 0.0022 | 0.0051 | 0.0096 | 0.0143 | 0.0213 | 0.0284 | 46% |
| Au–Au | 2.931 | 1 | 0.0022 | 0.0048 | 0.0091 | 0.0135 | 0.0201 | 0.0267 | 61% |
| Au–Au | 2.934 | 1 | 0.0023 | 0.0051 | 0.0097 | 0.0143 | 0.0214 | 0.0285 | 57% |
| Au–Au | 3.086 | 1 | 0.0028 | 0.0074 | 0.0143 | 0.0213 | 0.0318 | 0.0423 | 38% |
| Au–Au | 3.169 | 1 | 0.0043 | 0.0139 | 0.0273 | 0.0407 | 0.0610 | 0.0812 | 13% |
| Au–Au | 3.216 | 1 | 0.0031 | 0.0090 | 0.0175 | 0.0260 | 0.0390 | 0.0519 | 20% |
| Hg–Au | 2.655 | 1 | 0.0013 | 0.0019 | 0.0032 | 0.0047 | 0.0069 | 0.0092 | 80% |
| Hg–Au | 2.657 | 1 | 0.0013 | 0.0019 | 0.0032 | 0.0046 | 0.0068 | 0.0090 | 87% |
| Hg–Au | 2.666 | 1 | 0.0013 | 0.0019 | 0.0033 | 0.0047 | 0.0070 | 0.0092 | 83% |
| Hg–Au | 2.684 | 1 | 0.0013 | 0.0019 | 0.0033 | 0.0047 | 0.0070 | 0.0093 | 78% |
| Hg–Au | 2.721 | 1 | 0.0014 | 0.0023 | 0.0041 | 0.0060 | 0.0089 | 0.0118 | 76% |
| Hg–Au | 2.756 | 1 | 0.0015 | 0.0025 | 0.0044 | 0.0064 | 0.0095 | 0.0125 | 79% |
| Hg–Au | 2.768 | 1 | 0.0017 | 0.0034 | 0.0061 | 0.0091 | 0.0135 | 0.0179 | 70% |
| Hg–Au | 2.774 | 1 | 0.0016 | 0.0028 | 0.0050 | 0.0073 | 0.0108 | 0.0144 | 74% |
| Hg–Au | 2.779 | 1 | 0.0018 | 0.0036 | 0.0066 | 0.0097 | 0.0145 | 0.0192 | 64% |
| Hg–Au | 2.799 | 1 | 0.0017 | 0.0033 | 0.0061 | 0.0090 | 0.0134 | 0.0178 | 62% |
| Hg–Au | 2.851 | 1 | 0.0021 | 0.0045 | 0.0085 | 0.0126 | 0.0188 | 0.0250 | 53% |
| Hg–Au | 2.858 | 1 | 0.0020 | 0.0042 | 0.0079 | 0.0117 | 0.0174 | 0.0232 | 53% |
| Hg–Au | 2.864 | 1 | 0.0020 | 0.0041 | 0.0077 | 0.0114 | 0.0169 | 0.0225 | 60% |
| Hg–Au | 2.887 | 1 | 0.0025 | 0.0064 | 0.0122 | 0.0181 | 0.0270 | 0.0360 | 48% |
| Hg–Au | 2.922 | 1 | 0.0023 | 0.0051 | 0.0096 | 0.0143 | 0.0213 | 0.0283 | 57% |
| Hg–Au | 2.931 | 1 | 0.0025 | 0.0058 | 0.0109 | 0.0162 | 0.0242 | 0.0322 | 61% |
| Hg–Au | 2.984 | 1 | 0.0024 | 0.0060 | 0.0114 | 0.0169 | 0.0253 | 0.0336 | 46% |
| Hg–Au | 3.055 | 1 | 0.0033 | 0.0099 | 0.0192 | 0.0287 | 0.0429 | 0.0571 | 18% |
| Hg–Au | 3.162 | 1 | 0.0038 | 0.0113 | 0.0221 | 0.0330 | 0.0493 | 0.0657 | 31% |
| Hg–Au | 3.261 | 1 | 0.0045 | 0.0148 | 0.0290 | 0.0433 | 0.0649 | 0.0864 | 22% |
| Hg–Au | 3.365 | 1 | 0.0045 | 0.0148 | 0.0291 | 0.0434 | 0.0650 | 0.0867 | 5% |
| Tl–Au | 2.667 | 1 | 0.0012 | 0.0018 | 0.0030 | 0.0044 | 0.0065 | 0.0086 | 79% |
| Tl–Au | 2.672 | 1 | 0.0013 | 0.0019 | 0.0033 | 0.0048 | 0.0071 | 0.0094 | 78% |
| Tl–Au | 2.763 | 1 | 0.0016 | 0.0030 | 0.0054 | 0.0080 | 0.0119 | 0.0158 | 74% |
| Tl–Au | 2.781 | 1 | 0.0017 | 0.0033 | 0.0060 | 0.0088 | 0.0131 | 0.0174 | 69% |
| Tl–Au | 2.880 | 1 | 0.0023 | 0.0057 | 0.0109 | 0.0161 | 0.0241 | 0.0320 | 40% |
| Tl–Au | 2.913 | 1 | 0.0022 | 0.0050 | 0.0095 | 0.0141 | 0.0210 | 0.0279 | 49% |

Where a shell is narrow, a measurement sees its thermal σ² and the static variance of its lengths added together. By kind, and split at any gap of over 0.2 Å, these are:

| Pair | Contacts in the primitive cell | Mean length (Å) | Static variance (Å²) | Thermal σ² at 20 K (Å²) | At 300 K | Range of lengths (Å) | Range of σ² at 300 K |
| --- | --- | --- | --- | --- | --- | --- | --- |
| K–F | 38 | 2.680 | 0.0204 | 0.0078 | 0.0275 | 2.465 to 3.074 | 0.0095 to 0.0807 |
| Rb–F from 2.66 Å | 40 | 2.833 | 0.0113 | 0.0073 | 0.0277 | 2.657 to 3.095 | 0.0127 to 0.0660 |
| Rb–F from 3.34 Å | 3 | 3.381 | 0.0020 | 0.0151 | 0.1138 | 3.338 to 3.443 | 0.0800 to 0.1755 |
| Au–F | 1 | 2.164 | 0.0000 | 0.0031 | 0.0056 | 2.164 to 2.164 | 0.0056 to 0.0056 |
| Hg–F | 23 | 2.349 | 0.0299 | 0.0046 | 0.0147 | 2.107 to 2.769 | 0.0035 to 0.0679 |
| Tl–F | 28 | 2.276 | 0.0380 | 0.0036 | 0.0093 | 2.101 to 2.820 | 0.0031 to 0.0378 |
| Au–Au | 17 | 2.867 | 0.0279 | 0.0020 | 0.0128 | 2.668 to 3.216 | 0.0044 to 0.0407 |
| Hg–Au | 21 | 2.876 | 0.0368 | 0.0022 | 0.0150 | 2.655 to 3.365 | 0.0046 to 0.0434 |
| Tl–Au | 6 | 2.779 | 0.0087 | 0.0017 | 0.0094 | 2.667 to 2.913 | 0.0044 to 0.0161 |

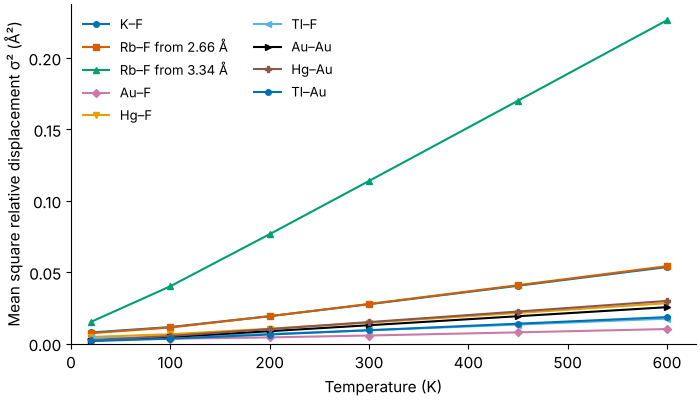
The mean σ² of each kind of near contact in S73. A stiff bond has a small value that rises slowly.

#### Pair distribution

Every pair within 13.5 Å adds a Gaussian of variance σ² at its distance. With ρᵢⱼ(r) the pairs of two elements per Å and per atom, each counted from both of its atoms, ρ the atoms per Å³ and w an element's weight, G(r) = Σ wᵢ·wⱼ·ρᵢⱼ(r)/(⟨w⟩²·r) − 4πr·ρ. Here ρ = 1/19.221. For X-rays w is taken as the atomic number, and for neutrons it is the natural element's scattering length in pymatgen's table. At 300 K, in 1/Å²:

| r (Å) | X-rays | neutrons |
| --- | --- | --- |
| 1.20 | −0.78 | −0.78 |
| 1.30 | −0.85 | −0.85 |
| 1.40 | −0.92 | −0.92 |
| 1.50 | −0.98 | −0.98 |
| 1.60 | −1.05 | −1.05 |
| 1.70 | −1.11 | −1.11 |
| 1.80 | −1.18 | −1.18 |
| 1.90 | −1.24 | −1.24 |
| 2.00 | −1.21 | −1.11 |
| 2.10 | −0.38 | 0.55 |
| 2.20 | −0.09 | 1.28 |
| 2.30 | −0.83 | 0.01 |
| 2.40 | −1.09 | −0.43 |
| 2.50 | −0.94 | −0.34 |
| 2.60 | 1.85 | 0.79 |
| 2.70 | 5.70 | 2.30 |
| 2.80 | 4.27 | 1.95 |
| 2.90 | 2.53 | 1.23 |
| 3.00 | 1.01 | 0.44 |
| 3.10 | −0.24 | −0.25 |
| 3.20 | −0.78 | −0.64 |
| 3.30 | −0.72 | −0.68 |
| 3.40 | −0.28 | −0.48 |
| 3.50 | 0.20 | −0.24 |
| 3.60 | 0.37 | −0.15 |
| 3.70 | 0.37 | −0.16 |
| 3.80 | 0.41 | −0.16 |
| 3.90 | 0.42 | −0.15 |
| 4.00 | 0.47 | −0.12 |
| 4.10 | 0.49 | −0.08 |
| 4.20 | 0.32 | −0.05 |
| 4.30 | 0.05 | −0.07 |
| 4.40 | −0.10 | −0.13 |
| 4.50 | −0.07 | −0.14 |
| 4.60 | 0.16 | 0.01 |
| 4.70 | 0.60 | 0.32 |
| 4.80 | 0.96 | 0.60 |
| 4.90 | 1.00 | 0.65 |
| 5.00 | 0.94 | 0.58 |
| 5.10 | 0.91 | 0.50 |
| 5.20 | 0.85 | 0.39 |
| 5.30 | 0.55 | 0.16 |
| 5.40 | −0.12 | −0.17 |
| 5.50 | −0.62 | −0.41 |
| 5.60 | −0.79 | −0.51 |
| 5.70 | −0.87 | −0.56 |
| 5.80 | −0.91 | −0.59 |
| 5.90 | −0.84 | −0.52 |
| 6.00 | −0.71 | −0.37 |
| 6.10 | −0.61 | −0.20 |
| 6.20 | −0.53 | −0.07 |
| 6.30 | −0.35 | 0.07 |
| 6.40 | −0.03 | 0.24 |
| 6.50 | 0.24 | 0.38 |
| 6.60 | 0.32 | 0.42 |
| 6.70 | 0.32 | 0.40 |
| 6.80 | 0.47 | 0.42 |
| 6.90 | 0.78 | 0.49 |
| 7.00 | 0.96 | 0.50 |
| 7.10 | 0.83 | 0.38 |
| 7.20 | 0.53 | 0.15 |
| 7.30 | 0.27 | −0.04 |
| 7.40 | 0.13 | −0.15 |
| 7.50 | 0.01 | −0.17 |
| 7.60 | −0.06 | −0.13 |
| 7.70 | 0.00 | −0.05 |
| 7.80 | 0.12 | 0.05 |
| 7.90 | 0.16 | 0.10 |
| 8.00 | 0.08 | 0.10 |

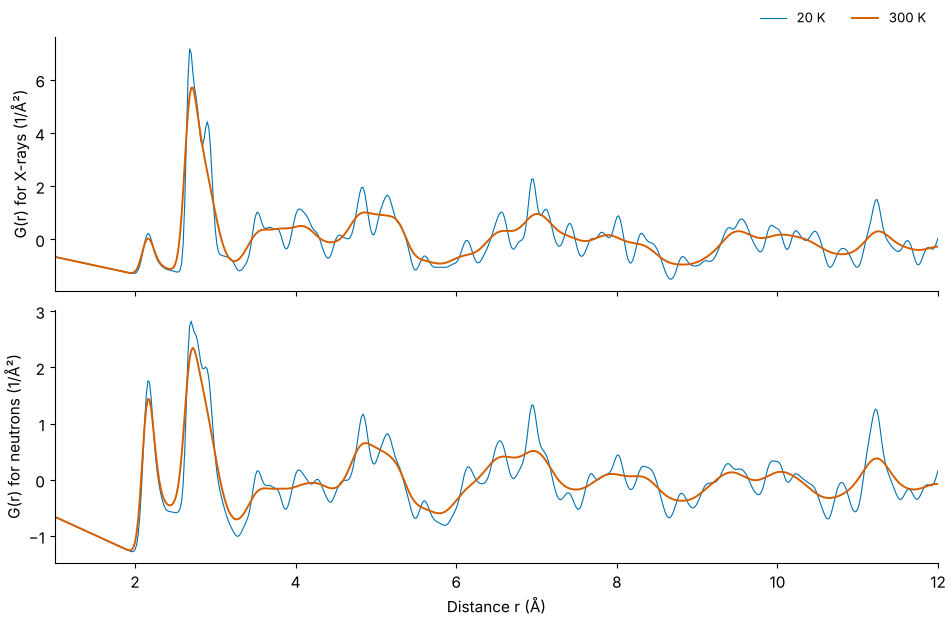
The reduced pair distribution function of S73 at 20 and 300 K, weighted for X-rays and for neutrons. The peaks' widths come from harmonic vibration alone, with no instrument's blur.

#### Kinetic energies and isotopes

An atom's kinetic energy K is half of its share of every mode's energy, and its mean force constant is its mass times its mean square angular frequency. K exceeds the classical 3kT/2 by an amount that, when hot, goes as the force constant over the mass, so among one element's sites the stiffest draws the heavy isotopes most. Modes too soft to count elsewhere are given their classical energy here. For a nominal isotope one unit heavier than the element's mean mass m, whether or not it has one, ln β = (K/kT − 3/2)/(m + 1), to first order in the mass. For the first site below at 300 K that is (42.747/25.852 − 1.5)/(19.00 + 1) = 7.68×10⁻³. Between two phases at equilibrium the difference of their 1000 ln β is the vibrational part of the fractionation, per thousand. In the heaviest elements the nucleus's size matters more.

| Element | Atoms | Nearest neighbour (Å) | K at 20 K (meV) | K at 300 K | K at 600 K | Force constant (N/m) | 1000 ln β at 300 K | At 600 K |
| --- | --- | --- | --- | --- | --- | --- | --- | --- |
| F | 1 | 2.287 | 20.018 | 42.747 | 79.584 | 62 | 7.68 | 1.96 |
| F | 1 | 2.186 | 20.426 | 42.773 | 79.599 | 62 | 7.73 | 1.98 |
| F | 1 | 2.122 | 23.404 | 44.461 | 80.514 | 90 | 10.99 | 2.86 |
| F | 1 | 2.152 | 22.391 | 43.841 | 80.172 | 80 | 9.79 | 2.53 |
| F | 1 | 2.178 | 20.885 | 43.345 | 79.913 | 72 | 8.83 | 2.28 |
| F | 1 | 2.165 | 20.879 | 43.124 | 79.790 | 68 | 8.41 | 2.16 |
| F | 1 | 2.153 | 23.725 | 44.137 | 80.315 | 84 | 10.37 | 2.67 |
| F | 1 | 2.189 | 23.406 | 44.077 | 80.282 | 83 | 10.25 | 2.64 |
| F | 1 | 2.214 | 19.459 | 42.688 | 79.564 | 61 | 7.56 | 1.94 |
| F | 1 | 2.320 | 19.630 | 42.292 | 79.343 | 54 | 6.80 | 1.73 |
| F | 1 | 2.300 | 20.004 | 42.414 | 79.406 | 56 | 7.03 | 1.79 |
| F | 1 | 2.101 | 24.246 | 44.900 | 80.753 | 98 | 11.84 | 3.09 |
| F | 1 | 2.164 | 19.472 | 42.607 | 79.517 | 60 | 7.41 | 1.90 |
| F | 1 | 2.278 | 22.711 | 43.408 | 79.921 | 72 | 8.96 | 2.29 |
| F | 1 | 2.147 | 20.382 | 43.158 | 79.819 | 69 | 8.47 | 2.19 |
| F | 1 | 2.170 | 23.016 | 43.883 | 80.188 | 80 | 9.87 | 2.55 |
| F | 1 | 2.206 | 19.037 | 42.359 | 79.386 | 56 | 6.93 | 1.77 |
| F | 1 | 2.194 | 20.520 | 43.135 | 79.799 | 68 | 8.43 | 2.17 |
| F | 1 | 2.160 | 20.329 | 43.116 | 79.791 | 68 | 8.39 | 2.16 |
| F | 1 | 2.159 | 19.243 | 42.784 | 79.620 | 63 | 7.75 | 2.00 |
| F | 1 | 2.179 | 21.629 | 43.405 | 79.938 | 72 | 8.95 | 2.30 |
| F | 1 | 2.145 | 19.634 | 43.153 | 79.825 | 69 | 8.46 | 2.19 |
| F | 1 | 2.313 | 19.410 | 42.189 | 79.290 | 53 | 6.60 | 1.68 |
| F | 1 | 2.192 | 19.837 | 42.940 | 79.702 | 65 | 8.05 | 2.08 |
| F | 1 | 2.194 | 21.060 | 43.126 | 79.788 | 68 | 8.41 | 2.16 |
| F | 1 | 2.159 | 22.436 | 43.887 | 80.196 | 80 | 9.88 | 2.55 |
| F | 1 | 2.160 | 21.984 | 43.600 | 80.042 | 76 | 9.33 | 2.40 |
| F | 1 | 2.127 | 22.027 | 44.021 | 80.284 | 83 | 10.14 | 2.64 |
| F | 1 | 2.177 | 20.876 | 43.292 | 79.886 | 71 | 8.73 | 2.25 |
| F | 1 | 2.149 | 21.494 | 43.623 | 80.058 | 76 | 9.37 | 2.42 |
| F | 1 | 2.168 | 21.028 | 43.336 | 79.910 | 72 | 8.82 | 2.28 |
| F | 1 | 2.107 | 22.026 | 43.869 | 80.194 | 80 | 9.85 | 2.55 |
| K | 1 | 2.465 | 12.961 | 40.528 | 78.442 | 55 | 1.69 | 0.43 |
| K | 1 | 2.505 | 11.794 | 40.218 | 78.284 | 45 | 1.39 | 0.35 |
| K | 1 | 2.558 | 12.144 | 40.218 | 78.283 | 45 | 1.39 | 0.35 |
| K | 1 | 2.527 | 13.009 | 40.426 | 78.389 | 52 | 1.59 | 0.40 |
| K | 1 | 2.483 | 12.251 | 40.410 | 78.383 | 52 | 1.57 | 0.40 |
| K | 1 | 2.497 | 12.582 | 40.386 | 78.369 | 51 | 1.55 | 0.39 |
| Rb | 1 | 2.698 | 8.546 | 39.516 | 77.927 | 50 | 0.33 | 0.08 |
| Rb | 1 | 2.671 | 7.994 | 39.448 | 77.893 | 46 | 0.30 | 0.08 |
| Rb | 1 | 2.773 | 7.199 | 39.299 | 77.818 | 36 | 0.23 | 0.06 |
| Rb | 1 | 2.779 | 8.419 | 39.467 | 77.902 | 47 | 0.31 | 0.08 |
| Rb | 1 | 2.657 | 7.629 | 39.416 | 77.877 | 44 | 0.29 | 0.07 |
| Rb | 1 | 2.718 | 8.339 | 39.459 | 77.898 | 46 | 0.30 | 0.08 |
| Au | 1 | 2.164 | 7.709 | 39.488 | 77.915 | 113 | 0.14 | 0.04 |
| Au | 1 | 2.655 | 9.340 | 39.705 | 78.023 | 146 | 0.18 | 0.05 |
| Au | 1 | 2.700 | 8.961 | 39.598 | 77.968 | 129 | 0.16 | 0.04 |
| Au | 1 | 2.676 | 8.637 | 39.544 | 77.941 | 121 | 0.15 | 0.04 |
| Au | 1 | 2.676 | 8.638 | 39.537 | 77.937 | 119 | 0.15 | 0.04 |
| Au | 1 | 2.666 | 9.306 | 39.714 | 78.027 | 147 | 0.18 | 0.05 |
| Au | 1 | 2.668 | 8.263 | 39.505 | 77.922 | 114 | 0.14 | 0.04 |
| Hg | 1 | 2.189 | 8.296 | 39.646 | 77.996 | 141 | 0.17 | 0.04 |
| Hg | 1 | 2.160 | 8.181 | 39.646 | 77.997 | 141 | 0.17 | 0.04 |
| Hg | 1 | 2.194 | 8.131 | 39.642 | 77.995 | 140 | 0.17 | 0.04 |
| Hg | 1 | 2.160 | 8.363 | 39.694 | 78.022 | 149 | 0.18 | 0.04 |
| Hg | 1 | 2.186 | 7.491 | 39.516 | 77.930 | 120 | 0.14 | 0.04 |
| Hg | 1 | 2.206 | 8.431 | 39.653 | 78.000 | 142 | 0.17 | 0.04 |
| Hg | 1 | 2.107 | 7.967 | 39.637 | 77.994 | 140 | 0.16 | 0.04 |
| Tl | 1 | 2.101 | 11.348 | 40.745 | 78.573 | 334 | 0.37 | 0.10 |
| Tl | 1 | 2.122 | 11.195 | 40.714 | 78.556 | 328 | 0.36 | 0.09 |
| Tl | 1 | 2.178 | 8.857 | 39.847 | 78.101 | 178 | 0.20 | 0.05 |
| Tl | 1 | 2.159 | 9.066 | 39.895 | 78.126 | 186 | 0.21 | 0.05 |
| Tl | 1 | 2.149 | 9.254 | 39.958 | 78.159 | 197 | 0.22 | 0.06 |
| Tl | 1 | 2.435 | 5.464 | 39.091 | 77.714 | 51 | 0.06 | 0.01 |

### Limits

As a test, six supercells were drawn from the harmonic phonons' own distribution of displacements, with zero-point motion. This is the rms force that the harmonic constants miss in them, as a share of the whole, at the first of 100, 300 and 600 K where it passes 40%. The test's supercell is smaller than the phonons', and has harmonic constants of its own. A large share need not shift an element's mean frequency much.

| T (K) | All atoms of S73 | F | K | Rb | Au | Hg | Tl |
| --- | --- | --- | --- | --- | --- | --- | --- |
| 300 | 46% | 48% | 53% | 59% | 36% | 45% | 41% |

The motion is harmonic, so the peaks are symmetric. These values have no error bar of their own. In S73 46% of the rms force at 300 K isn't harmonic, so its values at that temperature and above are rough. No separate long-range electric term is added to the phonons, so the splitting of longitudinal from transverse optical modes is missing at Γ and rough near it. The K–F shell has no clear end, as the next distance after 3.074 Å is 3.300 Å. The Rb–F shell has no clear end, as the next distance after 3.443 Å is 3.705 Å. The Hg–F shell has no clear end, as the next distance after 2.769 Å is 2.978 Å. The Tl–F shell has no clear end, as the next distance after 2.820 Å is 2.963 Å. The Hg–Au shell has no clear end, as the next distance after 3.365 Å is 3.548 Å. Neutrons are strongly absorbed by natural Hg, and that absorption is left out.

## Optical properties of K6Rb6Tl6Hg7Au7F32 in polymorph S73

It is one ordered structure, in space group P1.

#### Set-up

The cell has 64 atoms, and these vectors in Å, which fix the axes x, y and z and all fractional coordinates: a₁ = (6.8849, 0.0083, 0.0486); a₂ = (1.1375, 11.1949, 0.0112); a₃ = (2.9157, 5.1556, 15.9927). The ground state is that of r²SCAN+rVV10 in VASP, at 600 eV on a 5×3×2 mesh, with 695 valence electrons.

```
       N       E                     dE             d eps       ncg     rms          rms(c)
DAV:   1    -0.136342238335E+04   -0.13634E+04   -0.18595E+01 20720   0.244E+01    0.133E+01
DAV:   2    -0.136229188587E+04    0.11305E+01   -0.48845E+00 20280   0.144E+01    0.150E+01
DAV:   3    -0.136235332855E+04   -0.61443E-01   -0.10521E+00 24200   0.373E+00    0.123E+01
DAV:   4    -0.136234910919E+04    0.42194E-02   -0.36456E-01 24560   0.404E+00    0.303E+00
DAV:   5    -0.136230910276E+04    0.40006E-01   -0.14615E-01 24296   0.259E+00    0.220E+00
DAV:   6    -0.136231793984E+04   -0.88371E-02   -0.10163E-01 25440   0.116E+00    0.141E+00
DAV:   7    -0.136231339448E+04    0.45454E-02   -0.13189E-02 24096   0.744E-01    0.124E+00
DAV:   8    -0.136231273189E+04    0.66259E-03   -0.90170E-03 25336   0.424E-01    0.464E-01
DAV:   9    -0.136231288475E+04   -0.15285E-03   -0.22275E-03 25296   0.204E-01    0.366E-01
DAV:  10    -0.136231293910E+04   -0.54353E-04   -0.45489E-04 22248   0.695E-02    0.479E-01
DAV:  11    -0.136231291405E+04    0.25055E-04   -0.18151E-04 16376   0.836E-02    0.544E-01
DAV:  12    -0.136231288418E+04    0.29861E-04   -0.19164E-04 18280   0.651E-02    0.567E-01
DAV:  13    -0.136231287516E+04    0.90210E-05   -0.74491E-05 12328   0.494E-02
   1 F= -.13623129E+04 E0= -.13623031E+04  d E =-.194548E-01
```

Its density was then held while many empty bands were found on other meshes. ε₂ is the sum of the squared dipoles of all the vertical transitions at each energy, broadened by Gaussians of 0.2 eV, and ε₁ follows from it by the Kramers–Kronig relation. This treats electrons and holes as independent, so it has no excitons, no local fields and no transitions that need a phonon. These are the optical run's main settings.

```
ENCUT = 600
NBANDS = 688
ISMEAR = 0
SIGMA = 0.2
METAGGA = R2SCAN
LUSE_VDW = True
BPARAM = 11.95
CPARAM = 0.0093
ICHARG = 11
LOPTICS = True
OMEGAMAX = 120
NEDOS = 12001
CSHIFT = 0.01
```

#### Convergence

Bands cross the Fermi level, so there is no gap, and the free electrons screen light with a plasma energy ωp, which their velocities at the Fermi level set. The run has no spin. Magnetic order or a larger cell, which it doesn't allow, could open a gap. A run is complete up to its top band's lowest level, measured from the Fermi level, and VASP rounds the number of bands up to suit its processors.

On the 2×2×2 mesh VASP gives this tensor of ωp², in eV²:

```
 plasma frequency squared (from intraband transitions)
       0.000      -0.000       0.000
      -0.000       0.000       0.000
       0.000       0.000       0.000
```

On the 3×2×2 mesh VASP gives this tensor of ωp², in eV²:

```
 plasma frequency squared (from intraband transitions)
       0.465       0.006       0.003
       0.006       0.001       0.000
       0.003       0.000       0.000
```

On the 4×2×2 mesh VASP gives this tensor of ωp², in eV²:

```
 plasma frequency squared (from intraband transitions)
       0.844       0.013       0.006
       0.013       0.001       0.000
       0.006       0.000       0.000
```

| Mesh | Distinct points | Bands | Complete to (eV) | ωp² along x (eV²) | Along y | Along z |
| --- | --- | --- | --- | --- | --- | --- |
| 2×2×2 | 8 | 688 | 23.99 | 0.00 | 0.00 | 0.00 |
| 3×2×2 | 8 | 688 | 24.14 | 0.47 | 0.00 | 0.00 |
| 4×2×2 | 12 | 688 | 24.07 | 0.84 | 0.00 | 0.00 |

A metal's sums are rough, so the meshes are averaged. Symmetry cancels the velocity at every point of the 2×2×2 mesh, so its ωp² is left out of the mean, and it takes the others'. The free electrons add −ωp² / (ω (ω + iγ)) to the tensor, with an assumed damping γ of 0.1 eV. VASP's mean ωp² is 0.218 eV², whose root is 0.47 eV.

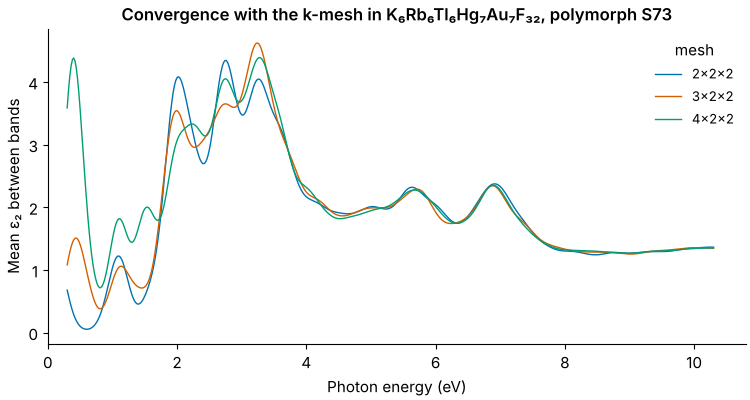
The mean ε₂ of transitions between bands on each k-mesh, as calculated, with no shift and no further smoothing.

#### The spectrum

 These are rows of VASP's imaginary part, every 0.1 eV and then every 0.5, on the 4×2×2 mesh, which has only the transitions between bands.

```
  frequency dependent IMAGINARY DIELECTRIC FUNCTION (independent particle, no local field effects) density-density
     E(ev)      X         Y         Z
    0.100000    1.895495    0.076571    0.008213
    0.200000    5.502525    0.230599    0.025176
    0.300000   10.266249    0.446985    0.052067
    0.400000   12.515460    0.567070    0.079282
    0.500000   10.111209    0.493356    0.101073
    0.600000    5.835972    0.339526    0.116176
    0.700000    2.887510    0.227713    0.118037
    0.800000    1.817581    0.198839    0.129690
    0.900000    2.294942    0.303759    0.203514
    1.000000    3.633887    0.520270    0.327227
    1.100000    4.389182    0.665437    0.400753
    1.200000    3.911822    0.609143    0.381481
    1.300000    3.472287    0.494030    0.347946
    1.400000    4.099565    0.547613    0.351037
    1.500000    4.765590    0.793855    0.369632
    1.600000    4.266986    1.110218    0.424179
    1.700000    3.345232    1.470499    0.551824
    1.800000    3.442057    1.940784    0.725676
    1.900000    4.514153    2.445294    0.901576
    2.000000    5.294124    2.830913    1.076201
    2.100000    5.263999    3.160609    1.293082
    2.200000    4.871295    3.503050    1.590321
    2.300000    4.211069    3.731204    1.927869
    2.400000    3.336593    3.913397    2.214820
    2.500000    2.845458    4.398195    2.394908
    2.600000    3.032860    5.271803    2.512046
    2.700000    3.392664    5.932890    2.669392
    2.800000    3.297507    5.781240    2.912268
    2.900000    2.743739    5.243857    3.265943
    3.000000    2.180274    5.166650    3.745322
    3.100000    1.922494    5.651812    4.280811
    3.200000    2.004223    6.064287    4.788831
    3.300000    2.231604    5.754083    5.155134
    3.400000    2.332343    4.786989    5.314457
    3.500000    2.253577    3.772275    5.336348
    3.600000    2.110100    3.020969    5.118174
    3.700000    1.977358    2.455243    4.523795
    3.800000    1.909172    2.056150    3.847623
    3.900000    1.909388    1.877929    3.432891
    4.000000    1.916340    1.864944    3.173748
    4.100000    1.891419    1.893143    2.844943
    4.200000    1.837437    1.874692    2.494723
    4.300000    1.755313    1.793406    2.277619
    4.400000    1.646046    1.697246    2.219337
    4.500000    1.542278    1.653297    2.259414
    4.600000    1.476551    1.687783    2.317440
    4.700000    1.446588    1.774501    2.333874
    4.800000    1.437409    1.870969    2.325577
    4.900000    1.447002    1.958953    2.328819
    5.000000    1.482069    2.041461    2.318516
    5.100000    1.540402    2.106540    2.269012
    5.200000    1.617123    2.140850    2.220713
    5.300000    1.716353    2.161311    2.225824
    5.400000    1.852417    2.185189    2.278656
    5.500000    2.040600    2.209432    2.324866
    5.600000    2.244532    2.222649    2.310910
    5.700000    2.386895    2.212247    2.218327
    5.800000    2.428558    2.171792    2.073363
    5.900000    2.366824    2.098467    1.926115
    6.000000    2.221724    1.997417    1.813371
    6.100000    2.043751    1.881997    1.743135
    6.200000    1.886063    1.770975    1.720884
    6.300000    1.786804    1.698824    1.752455
    6.400000    1.770445    1.693239    1.813791
    6.500000    1.846665    1.746512    1.884229
    6.600000    1.994524    1.849845    2.004121
    6.700000    2.155286    2.022007    2.202408
    6.800000    2.257895    2.229465    2.389937
    6.900000    2.253431    2.355741    2.444796
    7.000000    2.138974    2.333846    2.348431
    7.100000    1.961101    2.205115    2.167899
    7.200000    1.786692    2.036807    1.989645
    7.300000    1.644326    1.863026    1.870226
    7.400000    1.519563    1.693668    1.803150
    7.500000    1.409614    1.543658    1.751026
    7.600000    1.328237    1.430786    1.693055
    7.700000    1.274618    1.355509    1.625363
    7.800000    1.238763    1.311461    1.554534
    7.900000    1.215330    1.300269    1.491469
    8.000000    1.204564    1.314483    1.441596
    8.100000    1.209498    1.328914    1.403307
    8.200000    1.230035    1.327714    1.371494
    8.300000    1.259507    1.315861    1.345561
    8.400000    1.283609    1.302543    1.324833
    8.500000    1.287616    1.295671    1.307426
    8.600000    1.275862    1.297374    1.294095
    8.700000    1.265829    1.299175    1.281850
    8.800000    1.259224    1.299144    1.263908
    8.900000    1.246781    1.309073    1.242488
    9.000000    1.229452    1.330116    1.233648
    9.100000    1.218576    1.345918    1.248672
    9.200000    1.226413    1.348005    1.275726
    9.300000    1.253199    1.341435    1.291113
    9.400000    1.281561    1.332360    1.287441
    9.500000    1.294349    1.331820    1.277072
    9.600000    1.294873    1.349951    1.271551
    9.700000    1.298208    1.374563    1.272914
    9.800000    1.313753    1.382241    1.280920
    9.900000    1.340445    1.367093    1.296744
   10.000000    1.365936    1.340622    1.319458
   10.100000    1.376739    1.316906    1.346546
   10.200000    1.372709    1.304549    1.372361
   10.300000    1.365464    1.302567    1.383437
   10.500000    1.371538    1.299500    1.348060
   11.000000    1.334167    1.274549    1.282277
   11.500000    1.289671    1.333443    1.256634
   12.000000    1.244782    1.293153    1.254597
   12.500000    1.138957    1.203479    1.189615
   13.000000    1.131178    1.132108    1.163374
   13.500000    1.135236    1.179970    1.168007
   14.000000    1.179051    1.207182    1.179679
   14.500000    1.203663    1.200227    1.206684
   15.000000    1.192503    1.113200    1.189538
   15.500000    1.160021    1.061707    1.130121
   16.000000    1.138430    1.036572    1.102529
   16.500000    1.233550    1.123321    1.140730
   17.000000    1.258968    1.198241    1.156344
   17.500000    1.302820    1.231145    1.194122
   18.000000    1.414781    1.337702    1.252836
   18.500000    1.388884    1.421658    1.274448
   19.000000    1.355266    1.332134    1.279739
   19.500000    1.396138    1.343965    1.433737
   20.000000    1.423400    1.475445    1.506081
   20.500000    1.455684    1.536376    1.571281
   21.000000    1.640225    1.648229    1.665900
   21.500000    1.540844    1.561865    1.582006
   22.000000    1.378831    1.393935    1.382199
   22.500000    1.352151    1.422536    1.346199
   23.000000    1.405424    1.384995    1.368732
   23.500000    1.417783    1.342930    1.435691
```

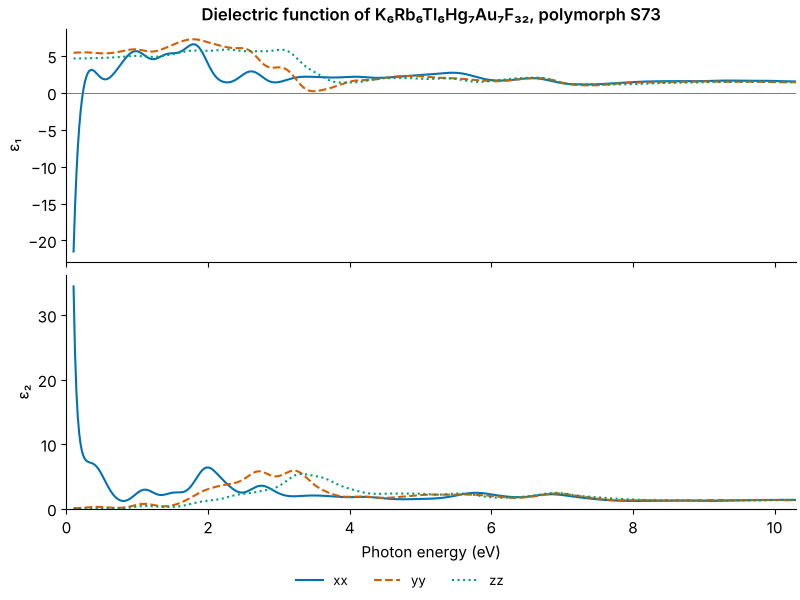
The real (top) and imaginary (bottom) diagonal parts of the dielectric tensor from independent transitions in r²SCAN+rVV10, with the free electrons' term. It is drawn from 0.1 eV, with the scales cut.

The table gives the tensor that results, in the axes above, each value as a mean over 0.02 eV. The complex index is n + ik = √ε, the absorption coefficient is α = 4πk/λ, and the reflectance face on is |(√ε − 1)/(√ε + 1)|². In the table n, k and α are those of the mean of the tensor's diagonal, and R is the mean over its three principal polarisations.

| Energy (eV) | ε₁ xx | ε₁ yy | ε₁ zz | ε₂ xx | ε₂ yy | ε₂ zz | n | k | α (1/µm) | R (%) |
| --- | --- | --- | --- | --- | --- | --- | --- | --- | --- | --- |
| 0.2 | -2.48 | 5.46 | 4.64 | 9.94 | 0.12 | 0.01 | 1.838 | 0.914 | 1.85 | 25.9 |
| 0.3 | 2.65 | 5.46 | 4.66 | 7.29 | 0.22 | 0.02 | 2.144 | 0.585 | 1.78 | 20.3 |
| 0.4 | 2.87 | 5.39 | 4.69 | 6.79 | 0.28 | 0.04 | 2.149 | 0.552 | 2.24 | 19.8 |
| 0.5 | 1.95 | 5.33 | 4.71 | 5.26 | 0.26 | 0.06 | 2.050 | 0.453 | 2.30 | 18.4 |
| 0.6 | 1.98 | 5.35 | 4.74 | 3.18 | 0.19 | 0.07 | 2.026 | 0.282 | 1.72 | 15.4 |
| 0.7 | 2.98 | 5.47 | 4.80 | 1.72 | 0.14 | 0.07 | 2.107 | 0.153 | 1.08 | 13.6 |
| 0.8 | 4.27 | 5.66 | 4.89 | 1.20 | 0.17 | 0.11 | 2.225 | 0.111 | 0.90 | 14.7 |
| 0.9 | 5.33 | 5.84 | 4.97 | 1.57 | 0.35 | 0.21 | 2.324 | 0.152 | 1.39 | 16.2 |
| 1.0 | 5.61 | 5.86 | 4.98 | 2.44 | 0.62 | 0.34 | 2.354 | 0.241 | 2.44 | 17.0 |
| 1.1 | 5.08 | 5.69 | 4.91 | 2.95 | 0.76 | 0.42 | 2.305 | 0.299 | 3.33 | 16.8 |
| 1.2 | 4.56 | 5.57 | 4.86 | 2.64 | 0.64 | 0.39 | 2.252 | 0.271 | 3.30 | 16.0 |
| 1.3 | 4.75 | 5.72 | 4.91 | 2.17 | 0.43 | 0.32 | 2.274 | 0.214 | 2.82 | 15.9 |
| 1.4 | 5.20 | 6.08 | 5.03 | 2.22 | 0.38 | 0.28 | 2.341 | 0.205 | 2.90 | 16.8 |
| 1.5 | 5.34 | 6.50 | 5.22 | 2.49 | 0.54 | 0.28 | 2.395 | 0.230 | 3.50 | 17.7 |
| 1.6 | 5.51 | 6.87 | 5.44 | 2.53 | 0.88 | 0.39 | 2.451 | 0.258 | 4.19 | 18.4 |
| 1.7 | 6.13 | 7.15 | 5.63 | 2.86 | 1.38 | 0.60 | 2.530 | 0.319 | 5.50 | 19.6 |
| 1.8 | 6.56 | 7.24 | 5.71 | 4.11 | 2.00 | 0.87 | 2.589 | 0.449 | 8.20 | 21.1 |
| 1.9 | 5.76 | 7.10 | 5.70 | 5.74 | 2.60 | 1.10 | 2.562 | 0.614 | 11.83 | 22.2 |
| 2.0 | 3.90 | 6.83 | 5.68 | 6.39 | 3.05 | 1.25 | 2.449 | 0.727 | 14.74 | 22.7 |
| 2.1 | 2.27 | 6.56 | 5.72 | 5.71 | 3.37 | 1.37 | 2.326 | 0.749 | 15.94 | 22.5 |
| 2.2 | 1.53 | 6.31 | 5.82 | 4.57 | 3.63 | 1.57 | 2.253 | 0.722 | 16.11 | 21.6 |
| 2.3 | 1.43 | 6.11 | 5.85 | 3.52 | 3.82 | 1.87 | 2.222 | 0.690 | 16.10 | 20.3 |
| 2.4 | 1.82 | 6.05 | 5.75 | 2.73 | 4.05 | 2.15 | 2.232 | 0.666 | 16.21 | 18.8 |
| 2.5 | 2.49 | 6.01 | 5.63 | 2.51 | 4.55 | 2.30 | 2.277 | 0.686 | 17.38 | 18.8 |
| 2.6 | 2.89 | 5.62 | 5.61 | 2.94 | 5.30 | 2.43 | 2.303 | 0.773 | 20.36 | 20.1 |
| 2.7 | 2.60 | 4.68 | 5.62 | 3.47 | 5.78 | 2.63 | 2.252 | 0.879 | 24.06 | 21.2 |
| 2.8 | 1.91 | 3.74 | 5.61 | 3.49 | 5.57 | 2.83 | 2.146 | 0.924 | 26.21 | 21.2 |
| 2.9 | 1.45 | 3.40 | 5.68 | 2.97 | 5.11 | 3.06 | 2.076 | 0.895 | 26.30 | 20.3 |
| 3.0 | 1.45 | 3.44 | 5.81 | 2.38 | 5.07 | 3.51 | 2.082 | 0.877 | 26.68 | 19.6 |
| 3.1 | 1.70 | 3.19 | 5.73 | 2.03 | 5.52 | 4.25 | 2.102 | 0.936 | 29.41 | 19.8 |
| 3.2 | 1.97 | 2.31 | 5.15 | 1.92 | 5.89 | 5.02 | 2.056 | 1.041 | 33.75 | 20.7 |
| 3.3 | 2.14 | 1.15 | 4.22 | 1.97 | 5.60 | 5.38 | 1.935 | 1.114 | 37.26 | 21.4 |
| 3.4 | 2.17 | 0.38 | 3.41 | 2.03 | 4.69 | 5.29 | 1.797 | 1.114 | 38.38 | 21.2 |
| 3.5 | 2.14 | 0.21 | 2.82 | 2.05 | 3.73 | 5.09 | 1.693 | 1.070 | 37.95 | 20.2 |
| 3.6 | 2.09 | 0.34 | 2.26 | 2.02 | 3.01 | 4.87 | 1.615 | 1.022 | 37.29 | 18.7 |
| 3.7 | 2.06 | 0.57 | 1.73 | 1.95 | 2.50 | 4.46 | 1.543 | 0.963 | 36.10 | 16.9 |
| 3.8 | 2.06 | 0.86 | 1.44 | 1.88 | 2.11 | 3.92 | 1.495 | 0.882 | 33.96 | 14.8 |
| 3.9 | 2.09 | 1.21 | 1.37 | 1.82 | 1.89 | 3.45 | 1.485 | 0.803 | 31.75 | 13.1 |
| 4.0 | 2.14 | 1.50 | 1.38 | 1.79 | 1.85 | 3.09 | 1.496 | 0.750 | 30.39 | 12.1 |
| 4.1 | 2.17 | 1.66 | 1.43 | 1.82 | 1.89 | 2.77 | 1.505 | 0.718 | 29.83 | 11.6 |
| 4.2 | 2.12 | 1.70 | 1.55 | 1.84 | 1.89 | 2.50 | 1.505 | 0.690 | 29.36 | 11.0 |
| 4.3 | 2.04 | 1.74 | 1.74 | 1.79 | 1.81 | 2.34 | 1.508 | 0.657 | 28.65 | 10.3 |
| 4.4 | 2.01 | 1.85 | 1.90 | 1.69 | 1.72 | 2.30 | 1.521 | 0.626 | 27.93 | 9.9 |
| 4.5 | 2.04 | 2.00 | 1.98 | 1.59 | 1.69 | 2.32 | 1.541 | 0.606 | 27.63 | 9.7 |
| 4.6 | 2.11 | 2.14 | 2.01 | 1.51 | 1.73 | 2.35 | 1.562 | 0.596 | 27.81 | 9.8 |
| 4.7 | 2.19 | 2.24 | 2.00 | 1.47 | 1.82 | 2.35 | 1.580 | 0.596 | 28.37 | 10.0 |
| 4.8 | 2.28 | 2.27 | 1.99 | 1.47 | 1.93 | 2.35 | 1.594 | 0.601 | 29.23 | 10.2 |
| 4.9 | 2.34 | 2.27 | 1.96 | 1.49 | 2.02 | 2.35 | 1.600 | 0.610 | 30.32 | 10.4 |
| 5.0 | 2.40 | 2.23 | 1.90 | 1.51 | 2.11 | 2.33 | 1.600 | 0.619 | 31.39 | 10.6 |
| 5.1 | 2.47 | 2.15 | 1.86 | 1.54 | 2.17 | 2.25 | 1.596 | 0.623 | 32.18 | 10.7 |
| 5.2 | 2.55 | 2.07 | 1.89 | 1.59 | 2.18 | 2.19 | 1.598 | 0.621 | 32.75 | 10.7 |
| 5.3 | 2.63 | 2.01 | 1.94 | 1.68 | 2.16 | 2.19 | 1.608 | 0.626 | 33.60 | 10.8 |
| 5.4 | 2.70 | 1.98 | 1.95 | 1.83 | 2.16 | 2.27 | 1.620 | 0.644 | 35.22 | 11.2 |
| 5.5 | 2.70 | 1.95 | 1.86 | 2.04 | 2.18 | 2.34 | 1.620 | 0.675 | 37.65 | 11.7 |
| 5.6 | 2.59 | 1.87 | 1.70 | 2.26 | 2.20 | 2.35 | 1.600 | 0.710 | 40.29 | 12.1 |
| 5.7 | 2.37 | 1.78 | 1.55 | 2.42 | 2.19 | 2.25 | 1.561 | 0.732 | 42.29 | 12.1 |
| 5.8 | 2.10 | 1.70 | 1.47 | 2.47 | 2.14 | 2.07 | 1.516 | 0.734 | 43.17 | 11.8 |
| 5.9 | 1.86 | 1.63 | 1.50 | 2.38 | 2.07 | 1.90 | 1.475 | 0.718 | 42.91 | 11.1 |
| 6.0 | 1.70 | 1.58 | 1.59 | 2.22 | 1.98 | 1.77 | 1.448 | 0.688 | 41.83 | 10.4 |
| 6.1 | 1.65 | 1.56 | 1.70 | 2.04 | 1.87 | 1.71 | 1.437 | 0.653 | 40.35 | 9.7 |
| 6.2 | 1.67 | 1.61 | 1.82 | 1.90 | 1.75 | 1.71 | 1.443 | 0.619 | 38.92 | 9.2 |
| 6.3 | 1.74 | 1.72 | 1.91 | 1.81 | 1.68 | 1.75 | 1.465 | 0.597 | 38.10 | 8.9 |
| 6.4 | 1.84 | 1.85 | 1.97 | 1.78 | 1.70 | 1.83 | 1.496 | 0.591 | 38.35 | 9.1 |
| 6.5 | 1.94 | 1.94 | 2.01 | 1.84 | 1.79 | 1.91 | 1.527 | 0.605 | 39.83 | 9.5 |
| 6.6 | 1.97 | 1.98 | 2.05 | 1.99 | 1.91 | 2.03 | 1.551 | 0.637 | 42.60 | 10.3 |
| 6.7 | 1.88 | 1.97 | 2.02 | 2.14 | 2.08 | 2.22 | 1.559 | 0.688 | 46.70 | 11.2 |
| 6.8 | 1.70 | 1.86 | 1.86 | 2.24 | 2.26 | 2.40 | 1.538 | 0.747 | 51.49 | 12.1 |
| 6.9 | 1.49 | 1.63 | 1.59 | 2.22 | 2.37 | 2.47 | 1.483 | 0.794 | 55.51 | 12.7 |
| 7.0 | 1.30 | 1.37 | 1.34 | 2.12 | 2.34 | 2.39 | 1.411 | 0.809 | 57.42 | 12.7 |
| 7.1 | 1.19 | 1.16 | 1.18 | 1.97 | 2.20 | 2.22 | 1.344 | 0.792 | 56.98 | 12.2 |
| 7.2 | 1.14 | 1.06 | 1.13 | 1.82 | 2.02 | 2.05 | 1.297 | 0.756 | 55.20 | 11.3 |
| 7.3 | 1.12 | 1.01 | 1.12 | 1.69 | 1.86 | 1.93 | 1.267 | 0.721 | 53.32 | 10.4 |
| 7.4 | 1.12 | 1.00 | 1.11 | 1.57 | 1.70 | 1.85 | 1.244 | 0.686 | 51.47 | 9.6 |
| 7.5 | 1.15 | 1.02 | 1.10 | 1.45 | 1.56 | 1.76 | 1.228 | 0.648 | 49.24 | 8.8 |
| 7.6 | 1.20 | 1.09 | 1.10 | 1.36 | 1.44 | 1.68 | 1.225 | 0.609 | 46.91 | 7.9 |
| 7.7 | 1.26 | 1.17 | 1.12 | 1.29 | 1.36 | 1.61 | 1.231 | 0.577 | 45.03 | 7.3 |
| 7.8 | 1.32 | 1.25 | 1.13 | 1.25 | 1.32 | 1.55 | 1.240 | 0.552 | 43.66 | 6.9 |
| 7.9 | 1.38 | 1.32 | 1.15 | 1.21 | 1.31 | 1.48 | 1.252 | 0.534 | 42.73 | 6.6 |
| 8.0 | 1.44 | 1.36 | 1.17 | 1.20 | 1.33 | 1.43 | 1.264 | 0.521 | 42.27 | 6.4 |
| 8.1 | 1.49 | 1.38 | 1.21 | 1.21 | 1.33 | 1.38 | 1.273 | 0.513 | 42.14 | 6.3 |
| 8.2 | 1.52 | 1.38 | 1.24 | 1.22 | 1.33 | 1.35 | 1.280 | 0.506 | 42.08 | 6.2 |
| 8.3 | 1.54 | 1.40 | 1.28 | 1.23 | 1.30 | 1.32 | 1.287 | 0.500 | 42.05 | 6.1 |
| 8.4 | 1.56 | 1.42 | 1.31 | 1.24 | 1.29 | 1.31 | 1.293 | 0.494 | 42.10 | 6.0 |
| 8.5 | 1.56 | 1.45 | 1.33 | 1.25 | 1.28 | 1.30 | 1.299 | 0.491 | 42.26 | 6.0 |
| 8.6 | 1.57 | 1.47 | 1.36 | 1.26 | 1.28 | 1.29 | 1.305 | 0.489 | 42.61 | 6.0 |
| 8.7 | 1.57 | 1.48 | 1.37 | 1.26 | 1.29 | 1.29 | 1.309 | 0.489 | 43.08 | 6.0 |
| 8.8 | 1.56 | 1.50 | 1.38 | 1.26 | 1.29 | 1.28 | 1.310 | 0.487 | 43.41 | 6.0 |
| 8.9 | 1.56 | 1.52 | 1.39 | 1.24 | 1.30 | 1.26 | 1.312 | 0.483 | 43.53 | 5.9 |
| 9.0 | 1.57 | 1.53 | 1.42 | 1.22 | 1.32 | 1.24 | 1.317 | 0.479 | 43.69 | 5.9 |
| 9.1 | 1.60 | 1.52 | 1.45 | 1.22 | 1.34 | 1.24 | 1.323 | 0.479 | 44.15 | 5.9 |
| 9.2 | 1.63 | 1.50 | 1.47 | 1.23 | 1.35 | 1.26 | 1.328 | 0.482 | 44.90 | 6.0 |
| 9.3 | 1.65 | 1.48 | 1.47 | 1.25 | 1.34 | 1.28 | 1.330 | 0.486 | 45.77 | 6.1 |
| 9.4 | 1.65 | 1.48 | 1.47 | 1.28 | 1.33 | 1.28 | 1.330 | 0.488 | 46.51 | 6.1 |
| 9.5 | 1.63 | 1.49 | 1.47 | 1.30 | 1.32 | 1.28 | 1.330 | 0.489 | 47.09 | 6.2 |
| 9.6 | 1.62 | 1.50 | 1.48 | 1.31 | 1.33 | 1.28 | 1.332 | 0.490 | 47.72 | 6.2 |
| 9.7 | 1.62 | 1.49 | 1.49 | 1.31 | 1.36 | 1.29 | 1.334 | 0.494 | 48.57 | 6.3 |
| 9.8 | 1.62 | 1.47 | 1.50 | 1.32 | 1.37 | 1.30 | 1.333 | 0.499 | 49.56 | 6.3 |
| 9.9 | 1.62 | 1.44 | 1.50 | 1.35 | 1.37 | 1.31 | 1.331 | 0.504 | 50.57 | 6.4 |
| 10.0 | 1.59 | 1.42 | 1.50 | 1.37 | 1.35 | 1.33 | 1.327 | 0.508 | 51.50 | 6.4 |
| 10.1 | 1.57 | 1.41 | 1.49 | 1.38 | 1.32 | 1.36 | 1.323 | 0.511 | 52.32 | 6.5 |
| 10.2 | 1.54 | 1.42 | 1.46 | 1.37 | 1.31 | 1.38 | 1.318 | 0.514 | 53.09 | 6.5 |
| 10.5 | 1.50 | 1.41 | 1.36 | 1.37 | 1.30 | 1.34 | 1.300 | 0.515 | 54.79 | 6.4 |
| 11.0 | 1.42 | 1.43 | 1.33 | 1.33 | 1.27 | 1.26 | 1.284 | 0.502 | 55.99 | 6.1 |
| 11.5 | 1.35 | 1.37 | 1.36 | 1.28 | 1.33 | 1.26 | 1.271 | 0.507 | 59.04 | 6.1 |
| 12.0 | 1.32 | 1.30 | 1.31 | 1.23 | 1.29 | 1.24 | 1.250 | 0.502 | 61.03 | 5.9 |
| 12.5 | 1.32 | 1.24 | 1.30 | 1.14 | 1.20 | 1.20 | 1.231 | 0.479 | 60.63 | 5.4 |
| 13.0 | 1.38 | 1.31 | 1.34 | 1.14 | 1.15 | 1.18 | 1.247 | 0.462 | 60.93 | 5.2 |
| 13.5 | 1.38 | 1.34 | 1.31 | 1.14 | 1.19 | 1.18 | 1.249 | 0.467 | 63.93 | 5.3 |
| 14.0 | 1.42 | 1.28 | 1.31 | 1.18 | 1.21 | 1.18 | 1.251 | 0.477 | 67.73 | 5.5 |
| 14.5 | 1.33 | 1.18 | 1.26 | 1.20 | 1.20 | 1.21 | 1.224 | 0.492 | 72.25 | 5.6 |
| 15.0 | 1.29 | 1.17 | 1.20 | 1.19 | 1.11 | 1.19 | 1.206 | 0.483 | 73.46 | 5.4 |
| 15.5 | 1.28 | 1.23 | 1.21 | 1.16 | 1.06 | 1.12 | 1.205 | 0.462 | 72.64 | 5.0 |
| 16.0 | 1.35 | 1.28 | 1.23 | 1.14 | 1.03 | 1.10 | 1.221 | 0.448 | 72.61 | 4.9 |
| 16.5 | 1.34 | 1.35 | 1.26 | 1.23 | 1.12 | 1.14 | 1.240 | 0.469 | 78.39 | 5.3 |
| 17.0 | 1.28 | 1.34 | 1.23 | 1.27 | 1.21 | 1.16 | 1.235 | 0.491 | 84.54 | 5.7 |
| 17.5 | 1.32 | 1.29 | 1.28 | 1.29 | 1.22 | 1.19 | 1.243 | 0.497 | 88.09 | 5.8 |
| 18.0 | 1.18 | 1.29 | 1.21 | 1.42 | 1.34 | 1.26 | 1.233 | 0.543 | 99.05 | 6.6 |
| 18.5 | 1.10 | 1.17 | 1.20 | 1.38 | 1.42 | 1.27 | 1.213 | 0.560 | 105.05 | 6.9 |
| 19.0 | 1.06 | 1.06 | 1.20 | 1.35 | 1.34 | 1.27 | 1.191 | 0.554 | 106.76 | 6.8 |
| 19.5 | 1.04 | 1.11 | 1.20 | 1.40 | 1.35 | 1.44 | 1.205 | 0.580 | 114.65 | 7.3 |
| 20.0 | 0.99 | 1.05 | 1.06 | 1.42 | 1.47 | 1.50 | 1.189 | 0.615 | 124.75 | 8.0 |
| 20.5 | 0.97 | 0.96 | 0.96 | 1.45 | 1.53 | 1.58 | 1.176 | 0.647 | 134.34 | 8.7 |
| 21.0 | 0.83 | 0.83 | 0.82 | 1.64 | 1.64 | 1.66 | 1.155 | 0.712 | 151.54 | 10.3 |
| 21.5 | 0.55 | 0.53 | 0.49 | 1.55 | 1.57 | 1.58 | 1.044 | 0.750 | 163.51 | 11.9 |
| 22.0 | 0.49 | 0.51 | 0.48 | 1.39 | 1.40 | 1.39 | 0.992 | 0.701 | 156.30 | 11.0 |
| 22.5 | 0.50 | 0.45 | 0.45 | 1.35 | 1.42 | 1.35 | 0.980 | 0.701 | 159.92 | 11.2 |
| 23.0 | 0.44 | 0.34 | 0.42 | 1.40 | 1.38 | 1.36 | 0.958 | 0.720 | 167.81 | 12.0 |
| 23.5 | 0.21 | 0.18 | 0.23 | 1.42 | 1.35 | 1.44 | 0.901 | 0.778 | 185.39 | 14.6 |

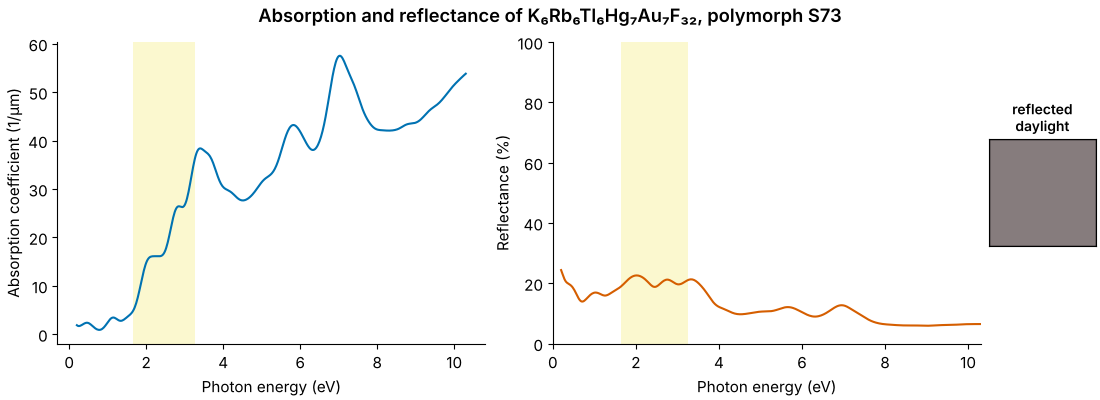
The absorption coefficient of the mean permittivity (left), and the reflectance face on as a mean over polarisations, smoothed by 0.05 eV (middle). Yellow marks the visible range. The square is the colour of reflected daylight.

Reflected daylight has the CIELAB coordinates L* 53, a* 4, b* 1, which is grey.

These are the most prominent peaks of the mean ε₂ between bands below 10 eV, after smoothing by 0.1 eV.

| Energy (eV) | ε₂ |
| --- | --- |
| 3.26 | 4.19 |
| 5.66 | 2.25 |
| 6.90 | 2.30 |

#### Energy loss and films

A fast electron loses energy in proportion to −Im(1/ε), which peaks at a plasmon, where ε₁ passes through zero. A peak at which ε₁ stays far from zero comes from transitions between bands, and the main plasmon can lie above the range shown. Local fields, which are left out, move such peaks. The curve is highest near the end of its range, and isn't reliable there, since local fields can damp such a rise strongly and the calculated bands are running out.

A free-standing film of thickness d passes the share |(1 − r²) e^(iδ) / (1 − r² e^(2iδ))|² of the light, with r = (√ε − 1)/(√ε + 1) and δ = 2π √ε d/λ. The table gives it in %, for the mean permittivity.

| Wavelength (nm) | 5 nm | 20 nm | 50 nm |
| --- | --- | --- | --- |
| 193 | 76.1 | 40.6 | 14.2 |
| 248 | 78.7 | 44.5 | 19.6 |
| 355 | 74.1 | 37.0 | 13.2 |
| 405 | 75.5 | 39.0 | 17.8 |
| 486 | 80.7 | 45.9 | 24.5 |
| 589 | 83.1 | 50.3 | 26.9 |
| 656 | 85.6 | 53.5 | 29.3 |
| 1064 | 95.9 | 82.4 | 59.3 |
| 1550 | 98.9 | 93.9 | 80.3 |
| 2500 | 97.6 | 90.7 | 78.0 |

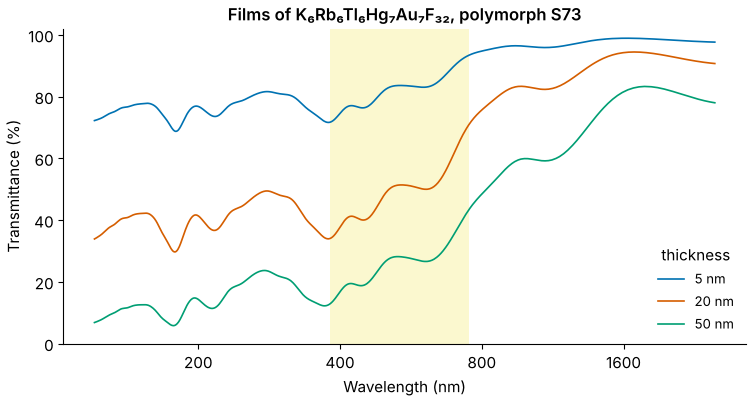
The transmittance of free-standing films of fine grains. Yellow marks the visible range.

#### Error bars

Each value was found again on each mesh alone. Its error bar is their standard deviation. The meshes are close to each other, and all have the same count along a₂ and a₃, so that covers only part of the sampling's error, and not the smearing, the functional or the assumed damping.

|  | Value | 2×2×2 | 3×2×2 | 4×2×2 | ± |
| --- | --- | --- | --- | --- | --- |
| Plasma edge along x, where ε₁ first rises through zero (eV) | 0.23 | left out | 0.21 | 0.20 | 0.00 |
| Plasma energy of the free electrons, as a root mean square (eV) | 0.47 | left out | 0.39 | 0.53 | 0.10 |
| Greatest principal plasma energy (eV) | 0.81 | left out | 0.68 | 0.92 | 0.17 |
| Reflectance at 193 nm (%) | 9.1 | 9.1 | 9.2 | 9.1 | 0.1 |
| Reflectance at 450 nm (%) | 21.4 | 22.2 | 20.3 | 21.6 | 1.0 |
| Reflectance at 589 nm (%) | 22.4 | 23.5 | 21.9 | 21.8 | 1.0 |
| Reflectance at 1550 nm (%) | 14.7 | 15.8 | 14.4 | 14.3 | 0.9 |

#### Limits

The filling is smeared by 0.2 eV, which lowers the plasma energy of a band not much wider than that. The error bars don't cover it.

Along an axis with only two k-points symmetry can cancel the velocity, so VASP's plasma energy along it is probably too low, and a value near zero isn't a result.

The plasma energy isn't converged with the k-mesh, and so neither is the infrared.

n, k, α, the loss function and the films use the plain mean of ε, which is rough wherever ε₁ has unlike signs along the axes.



Further known sources of error: the limited number of empty bands.
